# Simulated properties of SiMo3H22, polymorph S8

The nominal charges in SiMo3H22 are Si +4, Mo +6 and H -1. A structure search gave the polymorphs and their orderings their names. “The learned potential” is the interatomic potential of that search. These logs supplement a report on the compound, whose other calculations supply the inputs that aren't derived here.

S8, an ordered state, as relaxed in r²SCAN+rVV10 with no U, in fractional coordinates:
P1; a 2.934, b 5.053, c 40.609, α 90.8, β 91.5, γ 90.0
Si 0.934 0.246 0.102
Si 0.859 0.495 0.895
Mo 0.896 0.540 0.997
Mo 0.876 0.862 0.941
Mo 0.417 0.375 0.056
Mo 0.376 0.364 0.941
Mo 0.917 0.883 0.056
Mo 0.397 0.040 0.999
H 0.406 0.703 0.024
H 0.368 0.033 0.919
H 0.385 0.703 0.968
H 0.934 0.923 0.102
H 0.859 0.817 0.895
H 0.907 0.218 0.027
H 0.425 0.710 0.077
H 0.886 0.199 0.969
H 0.735 0.474 0.656
H 0.376 0.426 0.419
H 0.730 0.952 0.549
H 0.738 0.925 0.472
H 0.203 0.437 0.497
H 0.603 0.382 0.666
H 0.513 0.333 0.430
H 0.319 0.358 0.510
H 0.852 0.853 0.458
H 0.858 0.853 0.539
H 0.113 0.925 0.394
H 0.321 0.364 0.588
H 0.724 0.954 0.762
H 0.840 0.413 0.343
H 0.040 0.962 0.628
H 0.963 0.323 0.273
H 0.233 0.923 0.318
H 0.193 0.978 0.703
H 0.403 0.937 0.835
H 0.715 0.334 0.355
H 0.935 0.880 0.615
H 0.403 0.693 0.158
H 0.882 0.010 0.775
H 0.302 0.223 0.195
H 0.250 0.460 0.805
H 0.813 0.437 0.269
H 0.385 0.507 0.791
H 0.364 0.827 0.308
H 0.336 0.885 0.693
H 0.549 0.810 0.155
H 0.444 0.459 0.577
H 0.461 0.286 0.207
H 0.292 0.031 0.847
H 0.970 0.826 0.385
H 0.845 0.466 0.858
H 0.946 0.270 0.139
Si has 2 H at 1.49–1.63 Å; Mo has 4 or 6 H at 1.87–2.14 Å; H–H contacts of 0.74–0.75 Å; Si–Mo contacts of 2.47–2.49 Å; Mo–Mo contacts of 2.83–2.92 Å.
By those neighbours, no two Si share an anion; the Mo polyhedra share corners and edges with one another and form sheets. All the bonds between cations and anions together form isolated groups and sheets.

A calculation below may use another cell or other axes, or relax the structure again.

## Charges and bonding of SiMo3H22 in polymorph S8

It is one ordered structure, in space group P1.

Bader's analysis divides space at the surfaces across which the electron density has no gradient, so that each nucleus has a basin. The basins were found in the density of all electrons, rebuilt from the projector-augmented waves, with the weights of Yu and Trinkle in critic2. The smooth valence density was then added up in them, since a grid can't resolve the cusps at the nuclei.

The cell has 52 atoms, and these vectors in Å, which fix the axes x, y and z and all fractional coordinates: a₁ = (2.9335, -0.0001, 0.0000); a₂ = (0.0000, 5.0531, -0.0009); a₃ = (1.0639, 0.5806, 40.5909). The density is that of r²SCAN+rVV10 in VASP at 600 eV, on an 11×7×1 mesh of k-points, and is tabulated on a grid of 48×80×600 points.

```
       N       E                     dE             d eps       ncg     rms          rms(c)
DAV:   1    -0.333641258510E+03   -0.33364E+03   -0.36756E+01 14128   0.252E+01    0.126E+01
DAV:   2    -0.355999520940E+03   -0.22358E+02   -0.14480E+02 15624   0.393E+01    0.278E+01
DAV:   3    -0.325305149254E+03    0.30694E+02   -0.11234E+02 14824   0.238E+01    0.508E+00
DAV:   4    -0.326905802913E+03   -0.16007E+01   -0.49713E+00 13760   0.777E+00    0.285E+00
DAV:   5    -0.326948714597E+03   -0.42912E-01   -0.55521E-01 14552   0.345E+00    0.231E+00
DAV:   6    -0.326890115992E+03    0.58599E-01   -0.13879E-01 14704   0.234E+00    0.155E+00
DAV:   7    -0.326863752327E+03    0.26364E-01   -0.17165E-01 14872   0.247E+00    0.112E+00
DAV:   8    -0.326823241634E+03    0.40511E-01   -0.92745E-02 14760   0.196E+00    0.426E-01
DAV:   9    -0.326820767526E+03    0.24741E-02   -0.21183E-02 13344   0.732E-01    0.334E-01
DAV:  10    -0.326815261671E+03    0.55059E-02   -0.49247E-03 14320   0.476E-01    0.261E-01
DAV:  11    -0.326807708372E+03    0.75533E-02   -0.28700E-03 14096   0.374E-01    0.197E-01
DAV:  12    -0.326798835373E+03    0.88730E-02   -0.21950E-03 13776   0.311E-01    0.160E-01
DAV:  13    -0.326789691046E+03    0.91443E-02   -0.40679E-03 14544   0.402E-01    0.166E-01
DAV:  14    -0.326785477392E+03    0.42137E-02   -0.34016E-03 13984   0.328E-01    0.122E-01
DAV:  15    -0.326781150053E+03    0.43273E-02   -0.14433E-03 13328   0.297E-01    0.883E-02
DAV:  16    -0.326778522195E+03    0.26279E-02   -0.21850E-03 12416   0.246E-01    0.524E-02
DAV:  17    -0.326777027166E+03    0.14950E-02   -0.16598E-03 11104   0.213E-01    0.483E-02
DAV:  18    -0.326775228482E+03    0.17987E-02   -0.15533E-03 10248   0.213E-01    0.383E-02
DAV:  19    -0.326773584270E+03    0.16442E-02   -0.16003E-03 10704   0.192E-01    0.339E-02
DAV:  20    -0.326771994021E+03    0.15902E-02   -0.73378E-04  9896   0.177E-01    0.302E-02
DAV:  21    -0.326770936542E+03    0.10575E-02   -0.70143E-04 10416   0.173E-01    0.281E-02
DAV:  22    -0.326770525601E+03    0.41094E-03   -0.10671E-03  9312   0.143E-01    0.201E-02
DAV:  23    -0.326770377870E+03    0.14773E-03   -0.82013E-04  9008   0.110E-01    0.163E-02
DAV:  24    -0.326770343321E+03    0.34549E-04   -0.78824E-04  9216   0.739E-02    0.165E-02
DAV:  25    -0.326770347107E+03   -0.37867E-05   -0.36145E-04  8704   0.385E-02    0.201E-02
DAV:  26    -0.326770351151E+03   -0.40433E-05   -0.25262E-05  8856   0.132E-02
   1 F= -.32677035E+03 E0= -.32675319E+03  d E =-.343139E-01
```

This is critic2's table, with the atoms in order of atomic number. Volumes are in bohr³, each of 0.14818 Å³. The last column has the valence electrons in each basin, and the columns cp, ncp and mult, which label the sites, aren't used. Nor are Pop and Lap, the sums of the whole density and its Laplacian, which the cusps spoil.

```
* Integrated atomic properties
# Integrable properties 1 to 4
# Id   cp   ncp   Name  Z   mult     Volume            Pop             Lap          electrons
  1    1    1      H    1   --   2.36469120E+01  1.45993500E+00 -1.52225092E-02  1.45997702E+00
  2    2    2      H    1   --   3.72097636E+01  1.41728817E+00 -4.65357847E-02  1.41730881E+00
  3    3    3      H    1   --   2.34873004E+01  1.48350680E+00  5.86119444E-03  1.48356626E+00
  4    4    4      H    1   --   5.50853826E+01  1.57334864E+00  9.11880500E-02  1.57095729E+00
  5    5    5      H    1   --   5.51492404E+01  1.57821239E+00  2.11271653E-01  1.57571450E+00
  6    6    6      H    1   --   2.30187329E+01  1.46141074E+00  2.87803347E-02  1.46146562E+00
  7    7    7      H    1   --   3.68999212E+01  1.39936486E+00 -4.65561048E-02  1.39942957E+00
  8    8    8      H    1   --   2.38120819E+01  1.47655605E+00 -2.76321047E-02  1.47661888E+00
  9    9    9      H    1   --   8.11376607E+01  9.88462950E-01  1.21066344E-02  9.88990156E-01
  10   10   10     H    1   --   7.65188453E+01  9.94132560E-01  1.34377166E-03  9.93824991E-01
  11   11   11     H    1   --   8.06245772E+01  1.01822368E+00 -1.12918482E-03  1.01758729E+00
  12   12   12     H    1   --   8.01337899E+01  1.01362311E+00  3.23293744E-03  1.01320544E+00
  13   13   13     H    1   --   8.01925218E+01  9.97003354E-01 -8.02302954E-03  9.96211971E-01
  14   14   14     H    1   --   9.66116033E+01  1.01169990E+00  1.34853668E-02  1.01238809E+00
  15   15   15     H    1   --   7.83292929E+01  1.00587931E+00  7.56988339E-03  1.00572563E+00
  16   16   16     H    1   --   8.11152054E+01  1.00312395E+00  7.70079409E-03  1.00241891E+00
  17   17   17     H    1   --   7.76382711E+01  9.86375029E-01  9.98788239E-04  9.85742432E-01
  18   18   18     H    1   --   7.86804872E+01  9.81740580E-01 -3.83437737E-03  9.80903644E-01
  19   19   19     H    1   --   7.58887508E+01  9.95696881E-01  3.37747090E-03  9.95649731E-01
  20   20   20     H    1   --   8.02955024E+01  1.00168986E+00 -1.68905810E-02  1.00133036E+00
  21   21   21     H    1   --   9.79726441E+01  1.00592313E+00  3.75245824E-03  1.00574452E+00
  22   22   22     H    1   --   7.76113680E+01  1.00224295E+00 -1.83041068E-02  1.00224976E+00
  23   23   23     H    1   --   7.92577177E+01  1.00674697E+00  7.96430782E-04  1.00681826E+00
  24   24   24     H    1   --   9.75808627E+01  9.99457001E-01  3.18136357E-02  9.99483032E-01
  25   25   25     H    1   --   8.12853887E+01  1.00740068E+00 -4.75536411E-03  1.00746864E+00
  26   26   26     H    1   --   1.00523209E+02  1.00106978E+00 -1.72477290E-02  1.00159264E+00
  27   27   27     H    1   --   6.90484894E+01  9.93745230E-01  3.90252689E-02  9.93960953E-01
  28   28   28     H    1   --   7.83385381E+01  9.97812853E-01 -7.77181616E-03  9.97849604E-01
  29   29   29     H    1   --   7.87468964E+01  9.93265342E-01  7.28200416E-04  9.93368771E-01
  30   30   30     H    1   --   7.97832679E+01  9.81288830E-01 -6.99413923E-03  9.81336442E-01
  31   31   31     H    1   --   8.18407851E+01  9.94213045E-01 -3.34828267E-02  9.94008715E-01
  32   32   32     H    1   --   9.50273331E+01  1.00519293E+00 -2.55073889E-02  1.00545582E+00
  33   33   33     H    1   --   7.11629286E+01  1.01257893E+00 -6.82806543E-02  1.01254302E+00
  34   34   34     H    1   --   1.10578371E+02  9.99749742E-01 -2.46611898E-02  9.99752870E-01
  35   35   35     H    1   --   9.66863282E+01  9.89614403E-01  4.25598369E-03  9.89445420E-01
  36   36   36     H    1   --   9.53110444E+01  9.93005838E-01  2.73375600E-03  9.92907453E-01
  37   37   37     H    1   --   9.34478591E+01  9.98559921E-01 -2.28679805E-03  9.99118134E-01
  38   38   38     H    1   --   7.52791057E+01  1.02371838E+00  6.46479423E-03  1.02394242E+00
  39   39   39     H    1   --   7.94086206E+01  9.98499424E-01 -1.06301225E-02  9.98074214E-01
  40   40   40     H    1   --   1.11201422E+02  9.96746661E-01  8.20891017E-03  9.96994322E-01
  41   41   41     H    1   --   6.17366430E+01  1.01097469E+00 -1.05859048E-02  1.01122621E+00
  42   42   42     H    1   --   7.70382083E+01  1.00422578E+00  1.68045505E-03  1.00416573E+00
  43   43   43     H    1   --   8.64056850E+01  1.62141320E+00 -1.58725911E-01  1.61690739E+00
  44   44   44     H    1   --   8.78012923E+01  1.62486277E+00 -2.38041159E-01  1.62034570E+00
  45   45   45     Si   14  --   9.13200951E+01  1.29719604E+01  2.11861239E-01  2.99639850E+00
  46   46   46     Si   14  --   9.13372991E+01  1.30351664E+01  1.78953861E-01  3.02386709E+00
  47   47   47     Mo   42  --   9.23717007E+01  4.00778904E+01 -4.87805813E-02  1.35215590E+01
  48   48   48     Mo   42  --   9.29267054E+01  4.06233410E+01 -1.29366383E-01  1.32860967E+01
  49   49   49     Mo   42  --   9.94576694E+01  4.03394555E+01  8.94057346E-02  1.36269488E+01
  50   50   50     Mo   42  --   9.71585299E+01  4.53433982E+01  2.88706808E-02  1.35723479E+01
  51   51   51     Mo   42  --   9.43004009E+01  3.97374953E+01 -1.03695366E-01  1.33318625E+01
  52   52   52     Mo   42  --   9.30775911E+01  4.08300692E+01  7.94728305E-02  1.35471430E+01
------------------------------------------------------------------------------------------------
  Sum                            4.06049984E+03  3.22068359E+02  1.52509255E-11  1.36000000E+02
```

critic2 took 6.6 s, reading the grids included, with 16 threads (Intel(R) Xeon(R) Processor).

The basins hold 136.000 of the cell's 136 valence electrons, and fill 601.70 of its 601.70 Å³. An atom's charge is the valence count that the calculation gives it, less the electrons N in its basin. Its radius is that of a sphere of the basin's volume.

| Site | Atoms | Fractional position | Valence | N | Charge (e) | Volume (Å³) | Radius (Å) |
| --- | --- | --- | --- | --- | --- | --- | --- |
| Si1 | 1 | 0.066 0.754 0.102 | 4 | 2.996 | +1.004 | 13.53 | 1.48 |
| Si2 | 1 | 0.141 0.505 0.895 | 4 | 3.024 | +0.976 | 13.53 | 1.48 |
| Mo1 | 1 | 0.104 0.460 0.997 | 14 | 13.522 | +0.478 | 13.69 | 1.48 |
| Mo2 | 1 | 0.124 0.138 0.941 | 14 | 13.286 | +0.714 | 13.77 | 1.49 |
| Mo3 | 1 | 0.583 0.625 0.056 | 14 | 13.627 | +0.373 | 14.74 | 1.52 |
| Mo4 | 1 | 0.624 0.636 0.941 | 14 | 13.572 | +0.428 | 14.40 | 1.51 |
| Mo5 | 1 | 0.083 0.117 0.056 | 14 | 13.332 | +0.668 | 13.97 | 1.49 |
| Mo6 | 1 | 0.603 0.960 0.999 | 14 | 13.547 | +0.453 | 13.79 | 1.49 |
| H1 | 1 | 0.594 0.297 0.024 | 1 | 1.460 | -0.460 | 3.50 | 0.94 |
| H2 | 1 | 0.632 0.967 0.919 | 1 | 1.417 | -0.417 | 5.51 | 1.10 |
| H3 | 1 | 0.615 0.297 0.968 | 1 | 1.484 | -0.484 | 3.48 | 0.94 |
| H4 | 1 | 0.066 0.077 0.102 | 1 | 1.571 | -0.571 | 8.16 | 1.25 |
| H5 | 1 | 0.141 0.183 0.895 | 1 | 1.576 | -0.576 | 8.17 | 1.25 |
| H6 | 1 | 0.093 0.782 0.027 | 1 | 1.462 | -0.462 | 3.41 | 0.93 |
| H7 | 1 | 0.575 0.290 0.077 | 1 | 1.399 | -0.399 | 5.47 | 1.09 |
| H8 | 1 | 0.114 0.801 0.969 | 1 | 1.477 | -0.477 | 3.53 | 0.94 |
| H9 | 1 | 0.265 0.526 0.656 | 1 | 0.989 | +0.011 | 12.02 | 1.42 |
| H10 | 1 | 0.624 0.574 0.419 | 1 | 0.994 | +0.006 | 11.34 | 1.39 |
| H11 | 1 | 0.270 0.048 0.549 | 1 | 1.018 | -0.018 | 11.95 | 1.42 |
| H12 | 1 | 0.262 0.075 0.472 | 1 | 1.013 | -0.013 | 11.87 | 1.42 |
| H13 | 1 | 0.797 0.563 0.497 | 1 | 0.996 | +0.004 | 11.88 | 1.42 |
| H14 | 1 | 0.397 0.618 0.666 | 1 | 1.012 | -0.012 | 14.32 | 1.51 |
| H15 | 1 | 0.487 0.667 0.430 | 1 | 1.006 | -0.006 | 11.61 | 1.40 |
| H16 | 1 | 0.681 0.642 0.510 | 1 | 1.002 | -0.002 | 12.02 | 1.42 |
| H17 | 1 | 0.148 0.147 0.458 | 1 | 0.986 | +0.014 | 11.50 | 1.40 |
| H18 | 1 | 0.142 0.147 0.539 | 1 | 0.981 | +0.019 | 11.66 | 1.41 |
| H19 | 1 | 0.887 0.075 0.394 | 1 | 0.996 | +0.004 | 11.25 | 1.39 |
| H20 | 1 | 0.679 0.636 0.588 | 1 | 1.001 | -0.001 | 11.90 | 1.42 |
| H21 | 1 | 0.276 0.046 0.762 | 1 | 1.006 | -0.006 | 14.52 | 1.51 |
| H22 | 1 | 0.160 0.587 0.343 | 1 | 1.002 | -0.002 | 11.50 | 1.40 |
| H23 | 1 | 0.960 0.038 0.628 | 1 | 1.007 | -0.007 | 11.74 | 1.41 |
| H24 | 1 | 0.037 0.677 0.273 | 1 | 1.000 | 0.000 | 14.46 | 1.51 |
| H25 | 1 | 0.767 0.077 0.318 | 1 | 1.008 | -0.008 | 12.05 | 1.42 |
| H26 | 1 | 0.807 0.022 0.703 | 1 | 1.002 | -0.002 | 14.90 | 1.53 |
| H27 | 1 | 0.597 0.063 0.835 | 1 | 0.994 | +0.006 | 10.23 | 1.35 |
| H28 | 1 | 0.285 0.666 0.355 | 1 | 0.998 | +0.002 | 11.61 | 1.40 |
| H29 | 1 | 0.065 0.120 0.615 | 1 | 0.993 | +0.007 | 11.67 | 1.41 |
| H30 | 1 | 0.597 0.307 0.158 | 1 | 0.981 | +0.019 | 11.82 | 1.41 |
| H31 | 1 | 0.118 0.990 0.775 | 1 | 0.994 | +0.006 | 12.13 | 1.43 |
| H32 | 1 | 0.698 0.777 0.195 | 1 | 1.006 | -0.006 | 14.08 | 1.50 |
| H33 | 1 | 0.750 0.540 0.805 | 1 | 1.012 | -0.012 | 10.55 | 1.36 |
| H34 | 1 | 0.187 0.563 0.269 | 1 | 1.000 | 0.000 | 16.39 | 1.58 |
| H35 | 1 | 0.615 0.493 0.791 | 1 | 0.989 | +0.011 | 14.33 | 1.51 |
| H36 | 1 | 0.636 0.173 0.308 | 1 | 0.993 | +0.007 | 14.12 | 1.50 |
| H37 | 1 | 0.664 0.115 0.693 | 1 | 0.999 | +0.001 | 13.85 | 1.49 |
| H38 | 1 | 0.451 0.190 0.155 | 1 | 1.024 | -0.024 | 11.16 | 1.39 |
| H39 | 1 | 0.556 0.541 0.577 | 1 | 0.998 | +0.002 | 11.77 | 1.41 |
| H40 | 1 | 0.539 0.714 0.207 | 1 | 0.997 | +0.003 | 16.48 | 1.58 |
| H41 | 1 | 0.708 0.969 0.847 | 1 | 1.011 | -0.011 | 9.15 | 1.30 |
| H42 | 1 | 0.030 0.174 0.385 | 1 | 1.004 | -0.004 | 11.42 | 1.40 |
| H43 | 1 | 0.155 0.534 0.858 | 1 | 1.617 | -0.617 | 12.80 | 1.45 |
| H44 | 1 | 0.054 0.730 0.139 | 1 | 1.620 | -0.620 | 13.01 | 1.46 |

For an error bar the charges were found again in r²SCAN with lighter settings: 500 eV, an 8×5×1 mesh, a grid of 36×60×480 points and no rVV10.

```
* Integrated atomic properties
# Integrable properties 1 to 4
# Id   cp   ncp   Name  Z   mult     Volume            Pop             Lap          electrons
  1    1    1      H    1   --   2.35601288E+01  1.45534021E+00  1.12167738E-02  1.45537373E+00
  2    2    2      H    1   --   3.70047469E+01  1.41387965E+00 -1.16746339E-02  1.41386506E+00
  3    3    3      H    1   --   2.33597718E+01  1.47753844E+00  1.01740218E-02  1.47758343E+00
  4    4    4      H    1   --   5.51817527E+01  1.57289412E+00 -9.96197748E-01  1.57060061E+00
  5    5    5      H    1   --   5.50686080E+01  1.57387495E+00  1.52221301E-01  1.57146398E+00
  6    6    6      H    1   --   2.29660145E+01  1.45816883E+00 -2.67073301E-02  1.45817537E+00
  7    7    7      H    1   --   3.66305113E+01  1.39547186E+00 -2.43401184E-01  1.39554198E+00
  8    8    8      H    1   --   2.37343385E+01  1.47271605E+00 -3.43992104E-03  1.47273191E+00
  9    9    9      H    1   --   8.26488974E+01  1.01066427E+00  6.30626843E-03  1.01126943E+00
  10   10   10     H    1   --   7.61388281E+01  9.90634466E-01 -5.40004108E-03  9.90322082E-01
  11   11   11     H    1   --   7.84023285E+01  9.86639493E-01 -3.33409381E-03  9.86064232E-01
  12   12   12     H    1   --   7.82974193E+01  9.82117601E-01  2.18251360E-03  9.81506350E-01
  13   13   13     H    1   --   8.09005453E+01  1.00804852E+00  1.13676217E-02  1.00749033E+00
  14   14   14     H    1   --   9.45077405E+01  9.89468963E-01  3.73343600E-03  9.89946276E-01
  15   15   15     H    1   --   7.86507683E+01  1.00925793E+00 -9.30380316E-03  1.00897183E+00
  16   16   16     H    1   --   8.05146895E+01  9.92063924E-01  5.14888748E-03  9.91382220E-01
  17   17   17     H    1   --   7.96378074E+01  1.01809203E+00 -1.45795532E-02  1.01768322E+00
  18   18   18     H    1   --   8.07342881E+01  1.01312422E+00 -3.13172588E-03  1.01265357E+00
  19   19   19     H    1   --   7.61281237E+01  1.00126786E+00  1.05284583E-02  1.00109087E+00
  20   20   20     H    1   --   7.92811688E+01  9.83932052E-01 -6.80230869E-03  9.83751130E-01
  21   21   21     H    1   --   9.83716002E+01  9.94287691E-01 -1.15101244E-02  9.93902341E-01
  22   22   22     H    1   --   7.73842092E+01  9.95556974E-01 -9.63923683E-03  9.95481001E-01
  23   23   23     H    1   --   7.79476093E+01  9.85064135E-01  6.43613078E-03  9.85323242E-01
  24   24   24     H    1   --   9.58131031E+01  9.70354818E-01  5.62105274E-02  9.70213251E-01
  25   25   25     H    1   --   7.91377289E+01  9.80517776E-01  4.10874443E-03  9.80405992E-01
  26   26   26     H    1   --   1.02776255E+02  1.01082641E+00 -9.33043387E-03  1.01116413E+00
  27   27   27     H    1   --   6.91774005E+01  9.92026574E-01  3.35779168E-02  9.92307913E-01
  28   28   28     H    1   --   7.87129784E+01  1.00466509E+00  2.36133577E-03  1.00461325E+00
  29   29   29     H    1   --   8.02713893E+01  1.01511001E+00  9.57949233E-04  1.01539639E+00
  30   30   30     H    1   --   8.04536580E+01  9.94124746E-01 -1.63101699E-02  9.94242023E-01
  31   31   31     H    1   --   8.20704488E+01  1.00599718E+00 -2.84406148E-02  1.00588037E+00
  32   32   32     H    1   --   9.30762478E+01  9.98441435E-01  7.10779657E-03  9.98644989E-01
  33   33   33     H    1   --   7.06899712E+01  1.00549065E+00  4.28820447E-02  1.00557187E+00
  34   34   34     H    1   --   1.13055825E+02  1.02895567E+00 -2.28540406E-02  1.02909569E+00
  35   35   35     H    1   --   9.60005242E+01  9.96631217E-01  9.98438377E-03  9.96478717E-01
  36   36   36     H    1   --   9.66886916E+01  1.01954555E+00 -2.59546508E-02  1.01953969E+00
  37   37   37     H    1   --   9.22894674E+01  9.88822469E-01 -7.23795366E-03  9.89023768E-01
  38   38   38     H    1   --   7.37542732E+01  1.01022702E+00 -1.40167005E-02  1.01038723E+00
  39   39   39     H    1   --   8.02808300E+01  1.01606468E+00 -5.12162526E-03  1.01592280E+00
  40   40   40     H    1   --   1.13896357E+02  1.00364348E+00  1.78788269E-02  1.00394805E+00
  41   41   41     H    1   --   6.15258767E+01  1.01212407E+00 -1.04423932E-02  1.01249055E+00
  42   42   42     H    1   --   7.67350928E+01  9.98582627E-01 -9.42067504E-03  9.98444189E-01
  43   43   43     H    1   --   8.68279614E+01  1.61839416E+00 -2.37859569E-02  1.61403815E+00
  44   44   44     H    1   --   8.82279364E+01  1.62070967E+00  6.08965691E-02  1.61640574E+00
  45   45   45     Si   14  --   9.14588556E+01  1.30393931E+01  1.18198986E-01  3.00446749E+00
  46   46   46     Si   14  --   9.15458284E+01  1.27102803E+01  1.58079272E-01  3.03491082E+00
  47   47   47     Mo   42  --   9.24414552E+01  3.97969168E+01 -7.25307657E-02  1.35246040E+01
  48   48   48     Mo   42  --   9.28147709E+01  3.93702779E+01 -3.57193846E-01  1.32879542E+01
  49   49   49     Mo   42  --   9.92528723E+01  4.01069107E+01 -8.40460707E-01  1.36272711E+01
  50   50   50     Mo   42  --   9.70947052E+01  4.00945004E+01 -1.17816822E-02  1.35774285E+01
  51   51   51     Mo   42  --   9.41567280E+01  4.82258395E+01  1.95990901E+00  1.33328858E+01
  52   52   52     Mo   42  --   9.32207145E+01  3.96677192E+01  1.08535148E-01  1.35540890E+01
------------------------------------------------------------------------------------------------
  Sum                            4.06049984E+03  3.22083197E+02  5.35747835E-12  1.36000000E+02
```

critic2 took 5.1 s, reading the grids included, with 16 threads (AMD EPYC).

The error bar is the size of the change in each element's mean. It covers the settings, but neither the functional nor the choice of how to divide space.

| Element | First run (e) | Lighter settings (e) | ± |
| --- | --- | --- | --- |
| Si | +0.990 | +0.980 | 0.010 |
| Mo | +0.519 | +0.516 | 0.003 |
| H | -0.116 | -0.115 | 0.001 |

Hirshfeld's rule divides space otherwise. It shares the density at each point among the atoms in proportion to their free, neutral densities, and usually gives smaller charges. Here it was applied to the smooth valence density of the first run.

```
* Integrated atomic properties
# Integrable properties 1 to 4
# Id   cp   ncp   Name  Z   mult     Volume            Pop             Lap          electrons
  1    1    1      H    1   --   1.70519735E+01  1.12676499E+00  5.27346735E-01  1.12151619E+00
  2    2    2      H    1   --   2.63920423E+01  1.10787514E+00  3.07738444E-01  1.10328916E+00
  3    3    3      H    1   --   1.67770147E+01  1.13250611E+00  5.36310679E-01  1.12701974E+00
  4    4    4      H    1   --   3.50242075E+01  1.06614940E+00  1.18287126E-01  1.05478974E+00
  5    5    5      H    1   --   3.49492558E+01  1.06500777E+00  1.17424399E-01  1.05344279E+00
  6    6    6      H    1   --   1.67016078E+01  1.13039039E+00  5.50300900E-01  1.12485336E+00
  7    7    7      H    1   --   2.64600586E+01  1.10911593E+00  3.25819143E-01  1.10457610E+00
  8    8    8      H    1   --   1.70370581E+01  1.12977086E+00  5.27799932E-01  1.12450314E+00
  9    9    9      H    1   --   8.40992434E+01  1.00015075E+00  2.68622371E-03  1.00071318E+00
  10   10   10     H    1   --   7.68497296E+01  1.00040034E+00 -1.03778086E-03  1.00014443E+00
  11   11   11     H    1   --   7.92918820E+01  9.99658724E-01 -2.61415238E-03  9.98957928E-01
  12   12   12     H    1   --   7.95595108E+01  9.99847689E-01  9.41573340E-04  9.99336985E-01
  13   13   13     H    1   --   8.06652368E+01  1.00005585E+00  2.85255698E-03  9.99295937E-01
  14   14   14     H    1   --   9.27482198E+01  1.00043234E+00 -1.43733963E-03  1.00102668E+00
  15   15   15     H    1   --   7.79084056E+01  9.99641417E-01  7.09529292E-04  9.99424990E-01
  16   16   16     H    1   --   8.08053085E+01  1.00101959E+00 -6.86050030E-05  1.00030854E+00
  17   17   17     H    1   --   7.84851885E+01  1.00042329E+00  9.80312583E-05  9.99890002E-01
  18   18   18     H    1   --   7.97996058E+01  9.99317397E-01 -4.04437447E-04  9.98586863E-01
  19   19   19     H    1   --   7.62281832E+01  1.00030801E+00 -1.23007980E-03  1.00026521E+00
  20   20   20     H    1   --   8.01144002E+01  9.99373983E-01  3.05250692E-03  9.99021807E-01
  21   21   21     H    1   --   9.59371122E+01  1.00118729E+00 -3.41002715E-03  1.00103423E+00
  22   22   22     H    1   --   7.81846159E+01  9.99945913E-01  1.25917164E-03  9.99939710E-01
  23   23   23     H    1   --   7.90066482E+01  9.99748026E-01  1.14718056E-03  9.99814835E-01
  24   24   24     H    1   --   1.00590579E+02  9.97741667E-01  1.42812745E-03  9.97755163E-01
  25   25   25     H    1   --   8.33494558E+01  9.99618444E-01  4.45431113E-03  9.99624839E-01
  26   26   26     H    1   --   1.00228070E+02  9.98989431E-01 -5.13324801E-03  9.99482322E-01
  27   27   27     H    1   --   6.82813477E+01  9.98633162E-01 -2.96801767E-03  9.98778759E-01
  28   28   28     H    1   --   7.80810617E+01  1.00031027E+00 -4.94104549E-05  1.00034456E+00
  29   29   29     H    1   --   7.92829882E+01  1.00052837E+00  7.49750041E-05  1.00064179E+00
  30   30   30     H    1   --   7.97783545E+01  1.00129266E+00 -2.79676895E-03  1.00136064E+00
  31   31   31     H    1   --   8.50300768E+01  9.99956068E-01  6.01011755E-03  9.99793638E-01
  32   32   32     H    1   --   9.65240276E+01  1.00403192E+00  1.56368413E-03  1.00425805E+00
  33   33   33     H    1   --   7.44134982E+01  1.00405445E+00  5.21152623E-04  1.00396567E+00
  34   34   34     H    1   --   1.08172763E+02  9.99198658E-01 -9.21486706E-03  9.99220078E-01
  35   35   35     H    1   --   9.32718225E+01  9.99603892E-01 -1.85260045E-03  9.99507103E-01
  36   36   36     H    1   --   9.23728646E+01  1.00070528E+00 -3.71576181E-03  1.00066930E+00
  37   37   37     H    1   --   9.37147716E+01  9.99164948E-01  3.45495407E-04  9.99693823E-01
  38   38   38     H    1   --   7.42887351E+01  1.00419917E+00 -1.09807097E-02  1.00422490E+00
  39   39   39     H    1   --   7.94869666E+01  1.00115026E+00 -2.04254993E-03  1.00075368E+00
  40   40   40     H    1   --   1.09493486E+02  1.00084739E+00  1.37558784E-03  1.00109972E+00
  41   41   41     H    1   --   6.19277064E+01  1.00581890E+00 -1.36804061E-02  1.00589766E+00
  42   42   42     H    1   --   7.68707624E+01  9.99513462E-01  1.93701457E-04  9.99428575E-01
  43   43   43     H    1   --   5.33102638E+01  1.05342587E+00  2.27872350E-02  1.03806234E+00
  44   44   44     H    1   --   5.44481059E+01  1.05472269E+00  1.70294545E-02  1.03941628E+00
  45   45   45     Si   14  --   1.35837738E+02  1.39158593E+01  4.32328283E-01  3.98170411E+00
  46   46   46     Si   14  --   1.34719204E+02  1.39538069E+01  4.08781343E-01  3.98368285E+00
  47   47   47     Mo   42  --   9.95945655E+01  4.04388802E+01 -5.56823362E-01  1.38878862E+01
  48   48   48     Mo   42  --   1.10030734E+02  4.11338517E+01 -7.09272990E-01  1.37973314E+01
  49   49   49     Mo   42  --   1.08910095E+02  4.05966525E+01 -7.02188892E-01  1.38725411E+01
  50   50   50     Mo   42  --   1.07684445E+02  4.56579644E+01 -7.17030377E-01  1.38760073E+01
  51   51   51     Mo   42  --   1.10924792E+02  4.02115376E+01 -6.42319479E-01  1.38057730E+01
  52   52   52     Mo   42  --   9.98040543E+01  4.11672079E+01 -5.30395738E-01  1.38893437E+01
------------------------------------------------------------------------------------------------
  Sum                            4.06049984E+03  3.22068359E+02  2.82696644E-10  1.36000000E+02
```

critic2 took 15.1 s, reading the grids included, with 16 threads (Intel(R) Xeon(R) Processor).

| Element | Valence | Mean N | Hirshfeld charge (e) | Bader charge (e) |
| --- | --- | --- | --- | --- |
| Si | 4 | 3.983 | +0.017 | +0.990 |
| Mo | 14 | 13.855 | +0.145 | +0.519 |
| H | 1 | 1.021 | -0.021 | -0.116 |

The nominal charges are oxidation states that were assumed with the composition, and not calculated, so they need not be this structure's. Against them the mean Bader charges are Si +0.99 for +4 (25%), Mo +0.52 for +6 (9%) and H -0.12 for -1 (12%).

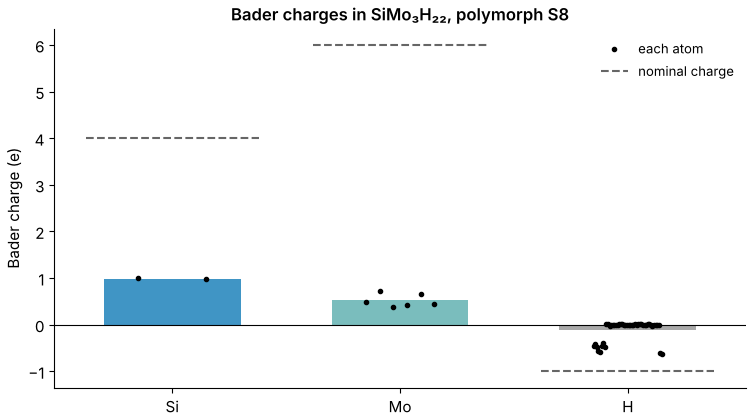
The Bader charge of each atom (dots) and each element's mean (bars), with the assumed nominal charges (dashed).

Neighbours are pairs with no third atom in the sphere that they span, and within 1.2 times either atom's nearest distance, with each distance scaled by the two covalent radii. A contact with under a fifth of the density of the densest one between the same elements is left out, as is one whose line dips twice. Along each pair's straight line the density of all electrons was interpolated, and its least value found. That lies close to the bond critical point of an unbent bond. It is low where closed shells touch, and higher where electrons are shared. Its place divides the distance into two radii.

| Pair | Distance (Å) | In the cell | Least density (e/Å³) | First radius (Å) | Second radius (Å) |
| --- | --- | --- | --- | --- | --- |
| H11–H18 | 0.743 | 1 | 1.850 | 0.37 | 0.37 |
| H12–H17 | 0.743 | 1 | 1.851 | 0.37 | 0.37 |
| H13–H16 | 0.743 | 1 | 1.851 | 0.37 | 0.37 |
| H14–H9 | 0.743 | 1 | 1.850 | 0.37 | 0.37 |
| H19–H42 | 0.743 | 1 | 1.850 | 0.37 | 0.37 |
| H20–H39 | 0.743 | 1 | 1.849 | 0.37 | 0.37 |
| H21–H31 | 0.743 | 1 | 1.851 | 0.37 | 0.37 |
| H22–H28 | 0.743 | 1 | 1.850 | 0.37 | 0.37 |
| H23–H29 | 0.743 | 1 | 1.850 | 0.37 | 0.37 |
| H24–H34 | 0.743 | 1 | 1.853 | 0.37 | 0.37 |
| H25–H36 | 0.743 | 1 | 1.851 | 0.37 | 0.37 |
| H26–H37 | 0.743 | 1 | 1.851 | 0.37 | 0.37 |
| H32–H40 | 0.743 | 1 | 1.849 | 0.37 | 0.37 |
| H10–H15 | 0.744 | 1 | 1.849 | 0.37 | 0.37 |
| H33–H35 | 0.744 | 1 | 1.847 | 0.37 | 0.37 |
| H27–H41 | 0.745 | 1 | 1.837 | 0.37 | 0.37 |
| H30–H38 | 0.745 | 1 | 1.839 | 0.37 | 0.37 |
| Si2–H43 | 1.488 | 1 | 0.846 | 0.74 | 0.74 |
| Si1–H44 | 1.490 | 1 | 0.844 | 0.74 | 0.74 |
| Si2–H5 | 1.625 | 1 | 0.610 | 0.78 | 0.84 |
| Si1–H4 | 1.634 | 1 | 0.603 | 0.78 | 0.85 |
| Si1–Mo3 | 2.475 | 2 | 0.483 | 1.16 | 1.31 |
| Si2–Mo4 | 2.486 | 1 | 0.474 | 1.17 | 1.32 |
| Si2–Mo4 | 2.487 | 1 | 0.474 | 1.17 | 1.32 |
| Mo5–H4 | 1.867 | 1 | 0.545 | 1.18 | 0.69 |
| Mo2–H5 | 1.882 | 1 | 0.530 | 1.19 | 0.70 |
| Mo4–H2 | 1.892 | 1 | 0.484 | 1.17 | 0.72 |
| Mo3–H7 | 1.896 | 1 | 0.503 | 1.19 | 0.70 |
| Mo5–H7 | 1.927 | 2 | 0.486 | 1.21 | 0.71 |
| Mo2–H2 | 1.930 | 2 | 0.463 | 1.20 | 0.73 |
| Mo6–H1 | 1.986 | 1 | 0.419 | 1.25 | 0.73 |
| Mo1–H1 | 1.996 | 2 | 0.418 | 1.26 | 0.74 |
| Mo2–H3 | 1.997 | 2 | 0.406 | 1.24 | 0.76 |
| Mo4–H3 | 2.003 | 1 | 0.393 | 1.22 | 0.78 |
| Mo1–H6 | 2.027 | 1 | 0.393 | 1.26 | 0.77 |
| Mo3–H6 | 2.035 | 1 | 0.385 | 1.26 | 0.77 |
| Mo3–H6 | 2.036 | 1 | 0.385 | 1.26 | 0.77 |
| Mo2–H8 | 2.040 | 1 | 0.387 | 1.26 | 0.78 |
| Mo4–H8 | 2.040 | 2 | 0.383 | 1.26 | 0.78 |
| Mo6–H6 | 2.044 | 2 | 0.385 | 1.27 | 0.78 |
| Mo1–H8 | 2.051 | 1 | 0.383 | 1.27 | 0.78 |
| Mo5–H6 | 2.074 | 1 | 0.371 | 1.29 | 0.79 |
| Mo6–H8 | 2.080 | 1 | 0.363 | 1.29 | 0.79 |
| Mo1–H3 | 2.081 | 2 | 0.362 | 1.29 | 0.79 |
| Mo6–H8 | 2.081 | 1 | 0.363 | 1.29 | 0.79 |
| Mo3–H1 | 2.114 | 1 | 0.330 | 1.29 | 0.82 |
| Mo6–H3 | 2.123 | 1 | 0.338 | 1.30 | 0.83 |
| Mo5–H1 | 2.144 | 2 | 0.338 | 1.31 | 0.84 |
| Mo1–Mo2 | 2.831 | 1 | 0.357 | 1.39 | 1.44 |
| Mo3–Mo6 | 2.832 | 1 | 0.347 | 1.42 | 1.42 |
| Mo5–Mo6 | 2.839 | 2 | 0.345 | 1.42 | 1.42 |
| Mo1–Mo4 | 2.841 | 1 | 0.338 | 1.42 | 1.42 |
| Mo1–Mo4 | 2.842 | 1 | 0.338 | 1.42 | 1.42 |
| Mo3–Mo5 | 2.886 | 2 | 0.322 | 1.44 | 1.44 |
| Mo4–Mo6 | 2.892 | 1 | 0.302 | 1.45 | 1.45 |
| Mo1–Mo5 | 2.917 | 1 | 0.300 | 1.49 | 1.43 |

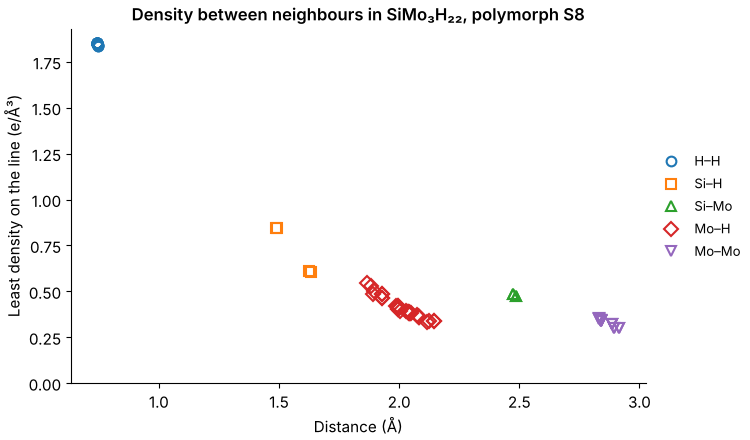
The least electron density on the straight line between each pair of neighbours, against their distance.

This is the density in e/Å³ along the densest contact of each pair of elements, against the share of the way from the first atom to the second.

| Share | H–H, 0.74 Å | Si–H, 1.49 Å | Si–Mo, 2.47 Å | Mo–H, 1.87 Å | Mo–Mo, 2.83 Å |
| --- | --- | --- | --- | --- | --- |
| 0.15 | 2.39 | 43.7 | 8.45 | 52.7 | 9.54 |
| 0.20 | 2.23 | 19.7 | 2.11 | 14.1 | 5.3 |
| 0.25 | 2.1 | 8.43 | 0.823 | 7.86 | 2.69 |
| 0.30 | 2 | 3.63 | 0.592 | 5.46 | 1.29 |
| 0.35 | 1.93 | 1.76 | 0.538 | 3.55 | 0.689 |
| 0.40 | 1.89 | 1.09 | 0.505 | 2.19 | 0.454 |
| 0.45 | 1.86 | 0.885 | 0.485 | 1.35 | 0.372 |
| 0.50 | 1.85 | 0.846 | 0.491 | 0.888 | 0.358 |
| 0.55 | 1.86 | 0.867 | 0.557 | 0.653 | 0.392 |
| 0.60 | 1.89 | 0.915 | 0.759 | 0.559 | 0.495 |
| 0.65 | 1.93 | 0.985 | 1.25 | 0.55 | 0.759 |
| 0.70 | 2 | 1.08 | 2.3 | 0.603 | 1.4 |
| 0.75 | 2.1 | 1.21 | 4.24 | 0.717 | 2.84 |
| 0.80 | 2.23 | 1.38 | 7.07 | 0.896 | 5.5 |
| 0.85 | 2.4 | 1.6 | 14.4 | 1.15 | 9.7 |

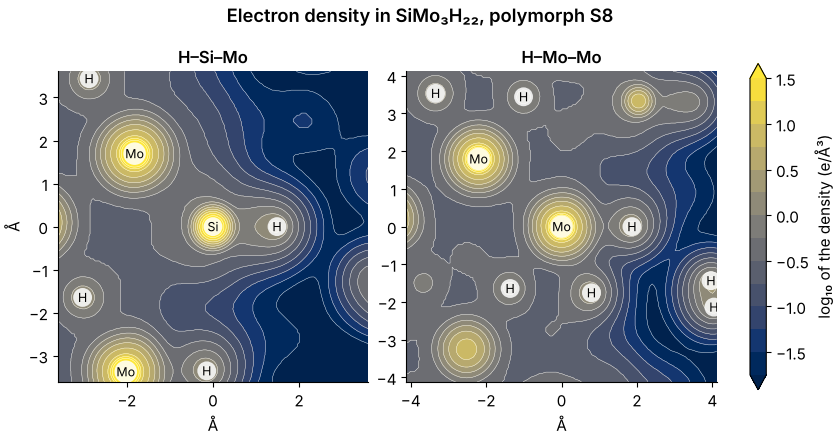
The density of all electrons in planes through H–Si–Mo and H–Mo–Mo, with contours a quarter of a decade apart. Atoms within 0.35 Å of a plane are labelled.

The electron localisation function, ELF, is near 1 where electrons pair, 0.5 in a uniform gas, and near 0 between closed shells. It was found from the smooth valence orbitals on a grid of 18×30×250 points, so it is only qualitative near a nucleus, and means nothing inside the cores. These are its values along the same lines.

| Share | H–H | Si–H | Si–Mo | Mo–H | Mo–Mo |
| --- | --- | --- | --- | --- | --- |
| 0.25 | 1.00 | 0.49 | 0.67 | 0.80 | 0.71 |
| 0.30 | 1.00 | 0.71 | 0.74 | 0.80 | 0.49 |
| 0.35 | 1.00 | 0.86 | 0.76 | 0.76 | 0.29 |
| 0.40 | 1.00 | 0.93 | 0.71 | 0.64 | 0.25 |
| 0.45 | 1.00 | 0.97 | 0.57 | 0.48 | 0.31 |
| 0.50 | 1.00 | 0.98 | 0.40 | 0.32 | 0.37 |
| 0.55 | 1.00 | 0.99 | 0.29 | 0.23 | 0.36 |
| 0.60 | 1.00 | 0.99 | 0.30 | 0.28 | 0.33 |
| 0.65 | 1.00 | 1.00 | 0.45 | 0.46 | 0.39 |
| 0.70 | 1.00 | 1.00 | 0.66 | 0.70 | 0.58 |
| 0.75 | 1.00 | 1.00 | 0.78 | 0.88 | 0.76 |

| Pair | Mean ELF where the density is least |
| --- | --- |
| H–H | 1.00 |
| Si–H | 0.93 |
| Si–Mo | 0.51 |
| Mo–H | 0.25 |
| Mo–Mo | 0.34 |

Only the outer shell of Si counts in this ELF, which raises it beside that element even where a bond is ionic. A high value there doesn't show covalent bonding.

Its maxima above 0.6 that lie over 0.45 Å from every nucleus mark bonding pairs, lone pairs, or the closed outer shell of an anion or a cation. One this close to a heavy atom can lie inside its core. In a void with almost no density the function is unreliable. Those over 0.5 Å beyond the nearest atom's covalent radius aren't listed. This is the highest beside each site.

| Nearest site | ELF | Fractional position | Distance (Å) | Next nearest | Its distance (Å) |
| --- | --- | --- | --- | --- | --- |
| H32 | 1.00 | 0.611 0.800 0.204 | 0.46 | H40 | 0.50 |
| H40 | 1.00 | 0.611 0.800 0.208 | 0.48 | H32 | 0.59 |
| H20 | 1.00 | 0.611 0.667 0.576 | 0.55 | H39 | 0.65 |
| H15 | 1.00 | 0.611 0.700 0.424 | 0.45 | H10 | 0.67 |
| H26 | 1.00 | 0.667 0.033 0.708 | 0.46 | H37 | 0.72 |
| H36 | 1.00 | 0.667 0.067 0.304 | 0.57 | H25 | 0.65 |
| H25 | 1.00 | 0.667 0.067 0.308 | 0.51 | H36 | 0.55 |
| H27 | 1.00 | 0.611 0.967 0.836 | 0.49 | H41 | 0.53 |
| H37 | 1.00 | 0.667 0.000 0.692 | 0.59 | H26 | 0.62 |
| H33 | 1.00 | 0.611 0.567 0.800 | 0.48 | H35 | 0.52 |
| H13 | 1.00 | 0.611 0.600 0.496 | 0.58 | H16 | 0.63 |
| H16 | 1.00 | 0.611 0.600 0.500 | 0.49 | H13 | 0.59 |
| H39 | 1.00 | 0.611 0.533 0.588 | 0.46 | H20 | 0.56 |
| H10 | 1.00 | 0.611 0.567 0.432 | 0.51 | H15 | 0.63 |
| H35 | 1.00 | 0.611 0.600 0.788 | 0.55 | H33 | 0.86 |
| H38 | 1.00 | 0.556 0.200 0.164 | 0.49 | H30 | 0.60 |
| H30 | 1.00 | 0.556 0.233 0.164 | 0.45 | H38 | 0.54 |

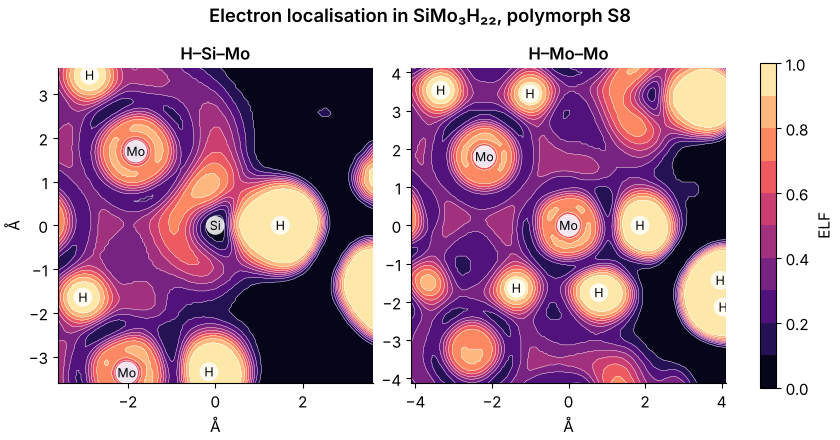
The electron localisation function of the valence electrons in planes through H–Si–Mo and H–Mo–Mo. Atoms within 0.35 Å of a plane are labelled, and values inside their cores mean nothing. Any specks or ragged edges where the density is low are numerical noise.

VASP averages an electron's electrostatic energy in the smooth density over a small sphere round each nucleus. Between atoms of one element, a lower energy tends to bind the core electrons more tightly. It isn't a core level, which also feels exchange and correlation, and the true shape of the atom's own shells inside its sphere. So calculated core levels can split by more or less. These are VASP's values in eV, with the atoms in order of atomic number.

```
 average (electrostatic) potential at core
       1 -37.7709       2 -37.0525       3 -37.8378       4 -36.7941       5 -36.8309
       6 -37.8060       7 -36.9694       8 -37.7003       9 -36.6598      10 -36.7802
      11 -36.7966      12 -36.7511      13 -36.7418      14 -36.6630      15 -36.7773
      16 -36.7432      17 -36.7541      18 -36.7952      19 -36.7765      20 -36.7289
      21 -36.5709      22 -36.7323      23 -36.6825      24 -36.7474      25 -36.7317
      26 -36.6956      27 -36.6078      28 -36.7306      29 -36.6824      30 -36.6373
      31 -36.5634      32 -36.5954      33 -36.5494      34 -36.7525      35 -36.5400
      36 -36.7344      37 -36.6944      38 -36.6476      39 -36.7337      40 -36.5901
      41 -36.6234      42 -36.7759      43 -36.2348      44 -36.2605      45 -92.1898
      46 -92.1619      47-112.7466      48-113.2185      49-112.8650      50-112.8223
      51-113.1690      52-112.7646
```

| Site | Energy at the core (eV) | Below the element's mean (eV) | Madelung potential of the Bader charges (V) | Of the nominal charges (V) |
| --- | --- | --- | --- | --- |
| Si1 | -92.190 | +0.01 | -3.67 | +887.59 |
| Si2 | -92.162 | -0.01 | -4.46 | +861.59 |
| Mo1 | -112.747 | -0.18 | +7.23 | +1297.52 |
| Mo2 | -113.219 | +0.29 | +2.71 | +1143.30 |
| Mo3 | -112.865 | -0.07 | +8.72 | +1166.47 |
| Mo4 | -112.822 | -0.11 | +7.57 | +1152.89 |
| Mo5 | -113.169 | +0.24 | +4.09 | +1159.78 |
| Mo6 | -112.765 | -0.17 | +7.65 | +1297.73 |
| H1 | -37.771 | +0.98 | +18.50 | +1356.04 |
| H2 | -37.053 | +0.26 | +12.68 | +1088.80 |
| H3 | -37.838 | +1.05 | +19.17 | +1338.74 |
| H4 | -36.794 | 0.00 | +12.33 | +938.75 |
| H5 | -36.831 | +0.04 | +11.28 | +909.57 |
| H6 | -37.806 | +1.01 | +19.16 | +1354.68 |
| H7 | -36.969 | +0.18 | +13.26 | +1112.53 |
| H8 | -37.700 | +0.91 | +18.44 | +1341.96 |
| H9 | -36.660 | -0.13 | -4.26 | -651.00 |
| H10 | -36.780 | -0.01 | -3.47 | -879.35 |
| H11 | -36.797 | 0.00 | -3.29 | -930.16 |
| H12 | -36.751 | -0.04 | -3.17 | -950.61 |
| H13 | -36.742 | -0.05 | -3.56 | -960.10 |
| H14 | -36.663 | -0.13 | -3.83 | -609.15 |
| H15 | -36.777 | -0.01 | -3.25 | -898.82 |
| H16 | -36.743 | -0.05 | -3.48 | -958.90 |
| H17 | -36.754 | -0.04 | -3.68 | -938.85 |
| H18 | -36.795 | 0.00 | -3.98 | -941.07 |
| H19 | -36.776 | -0.02 | -3.42 | -819.43 |
| H20 | -36.729 | -0.06 | -3.76 | -861.97 |
| H21 | -36.571 | -0.22 | -4.10 | -110.67 |
| H22 | -36.732 | -0.06 | -3.29 | -646.34 |
| H23 | -36.682 | -0.11 | -3.80 | -751.86 |
| H24 | -36.747 | -0.04 | – | -303.44 |
| H25 | -36.732 | -0.06 | -3.18 | -537.40 |
| H26 | -36.696 | -0.10 | -4.13 | -441.75 |
| H27 | -36.608 | -0.18 | -3.54 | +396.94 |
| H28 | -36.731 | -0.06 | -3.38 | -693.47 |
| H29 | -36.682 | -0.11 | -4.01 | -793.39 |
| H30 | -36.637 | -0.15 | -2.44 | +464.91 |
| H31 | -36.563 | -0.23 | -4.33 | -30.54 |
| H32 | -36.595 | -0.20 | -3.43 | +192.95 |
| H33 | -36.549 | -0.24 | -4.32 | +173.99 |
| H34 | -36.752 | -0.04 | – | -281.66 |
| H35 | -36.540 | -0.25 | -4.65 | +76.64 |
| H36 | -36.734 | -0.06 | -3.47 | -489.06 |
| H37 | -36.694 | -0.10 | – | -488.42 |
| H38 | -36.648 | -0.14 | -1.54 | +490.07 |
| H39 | -36.734 | -0.06 | -3.78 | -883.97 |
| H40 | -36.590 | -0.20 | -3.50 | +106.87 |
| H41 | -36.623 | -0.17 | -2.52 | +490.01 |
| H42 | -36.776 | -0.02 | -3.25 | -793.52 |
| H43 | -36.235 | -0.56 | +6.96 | +611.87 |
| H44 | -36.261 | -0.53 | +8.19 | +644.65 |

The Madelung potentials are Ewald sums over point charges at the other nuclei. A higher one binds electrons more tightly, but it leaves out the atom's own charge and the shapes of its neighbours, so it need not follow small shifts. Their energy, E = ½ Σ qV, is -0.57 eV per atom with the Bader charges and 527.48 with the nominal ones.

## Powder patterns and thermal motion of polymorph S8

DFT here is VASP in r²SCAN+rVV10.

The phonons here are calculated in the learned interatomic potential that was used for the structure search.

A powder pattern is how a laboratory would recognise the phase. The lines' places follow from the cell by Bragg's law, λ = 2d sin θ, and their strengths from the structure factor F = Σ f·exp(−2π² g·U·g)·exp(2πi g·r), summed over the atoms. Here g is the reciprocal vector of length 1/d, r an atom's place, U its tensor of mean square displacements, and f its scattering strength. For X-rays f starts at the atomic number and falls with sin θ/λ, and for neutrons it's a fixed length, which doesn't grow with the atomic number. Both come from standard tables for neutral, natural atoms. The wavelength is set to λ = 1.5406 Å (copper Kα₁) throughout.

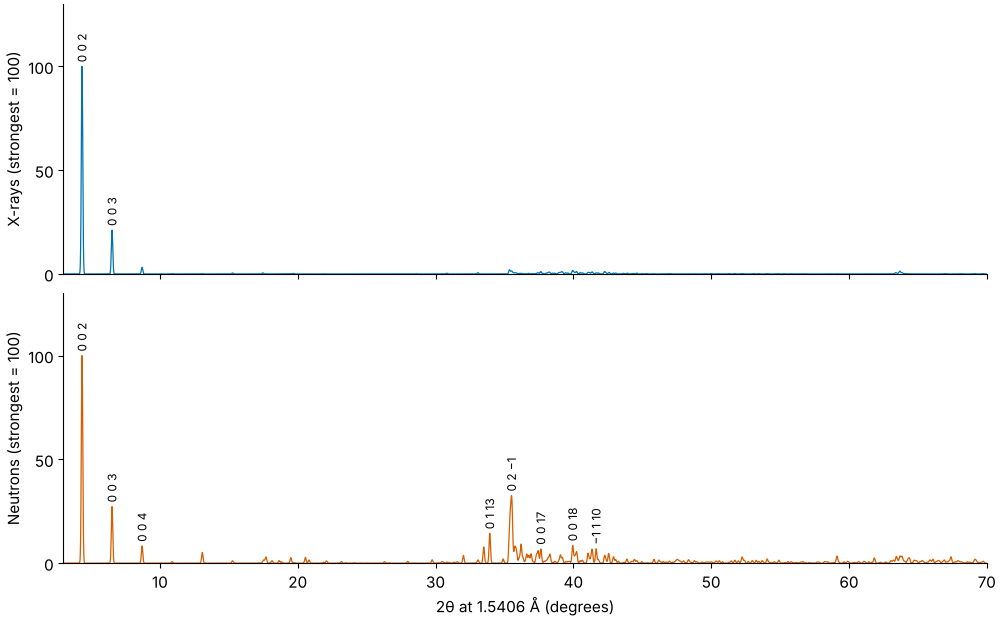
The calculated powder pattern of S8, for X-rays (top) and neutrons (bottom). Lines are given a full width of 0.12°, and some strong peaks are labelled, in the conventional cell of S8, by the reflection that adds the most at their top.

### Polymorph S8

DFT's static cell, in P1, has a = 2.934, b = 5.053 and c = 40.609 Å, with α = 90.8°, β = 91.5° and γ = 90.0°. No thermal expansion could be calculated for it, so that cell is used, and a warm sample's lines would shift.

Its harmonic phonons in the learned potential aren't all real as interpolated, so no thermal factors are applied, and the lines at high angles are too strong.

#### The strongest X-ray line, worked through

For 0 0 2, d = 20.2955 Å, so 2θ = 4.35° and sin θ/λ = 0.0246 per Å. Each element's sum is over its atoms in the calculated cell of 52, and holds their phases.

| Element | f (electrons) | Sum, real part | Imaginary part |
| --- | --- | --- | --- |
| H | 0.99 | −0.133 | −1.022 |
| Si | 13.85 | 0.531 | −0.010 |
| Mo | 41.72 | 5.005 | −0.095 |

Adding f times each sum gives |F| = 216.1 electrons. The line's strength is |F|² times the number of equivalent reflections, 2, times the Lorentz and polarisation factor (1 + cos²2θ)/(sin²θ·cos θ) = 1385.4. Neutrons have the same form without the factor 1 + cos²2θ.

#### Lines

From 2θ = 3.1° to 70°, 102 distinct reflections reach 1% of the strongest for X-rays or for neutrons. Reflections that overlap are listed apart.

| h k l | d (Å) | 2θ (°) | Equivalents | X-ray F (electrons) | X-ray strength (strongest = 100) | Neutron F (fm) | Neutron strength (strongest = 100) |
| --- | --- | --- | --- | --- | --- | --- | --- |
| 0 0 2 | 20.2955 | 4.35 | 2 | 216.1 | 100.0 | 36.4 | 100.0 |
| 0 0 3 | 13.5303 | 6.53 | 2 | 149.2 | 21.1 | 28.6 | 27.3 |
| 0 0 4 | 10.1477 | 8.71 | 2 | 77.5 | 3.2 | 21.0 | 8.3 |
| 0 0 6 | 6.7652 | 13.08 | 2 | 23.8 | 0.1 | 24.8 | 5.2 |
| 0 0 7 | 5.7987 | 15.27 | 2 | 52.5 | 0.5 | 13.6 | 1.1 |
| 0 1 0 | 5.0526 | 17.54 | 2 | 15.5 | 0.0 | 16.5 | 1.3 |
| 0 1 1 | 5.0053 | 17.71 | 2 | 23.1 | 0.1 | 23.1 | 2.5 |
| 0 1 2 | 4.8868 | 18.14 | 2 | 21.8 | 0.1 | 16.3 | 1.2 |
| 0 1 −3 | 4.7554 | 18.64 | 2 | 24.8 | 0.1 | 17.1 | 1.2 |
| 0 1 −4 | 4.5487 | 19.50 | 2 | 23.0 | 0.1 | 26.3 | 2.7 |
| 0 1 −5 | 4.3171 | 20.56 | 2 | 14.6 | 0.0 | 28.6 | 2.8 |
| 0 1 5 | 4.2627 | 20.82 | 2 | 11.1 | 0.0 | 20.9 | 1.5 |
| 0 1 6 | 4.0210 | 22.09 | 2 | 16.0 | 0.0 | 19.0 | 1.1 |
| 0 1 −11 | 3.0002 | 29.75 | 2 | 11.5 | 0.0 | 30.7 | 1.6 |
| 0 1 12 | 2.7927 | 32.02 | 2 | 23.5 | 0.0 | 50.0 | 3.7 |
| 0 0 15 | 2.7061 | 33.08 | 2 | 133.7 | 0.6 | 33.6 | 1.6 |
| 0 1 −13 | 2.6731 | 33.50 | 2 | 36.3 | 0.0 | 75.5 | 7.8 |
| 0 1 13 | 2.6395 | 33.94 | 2 | 13.7 | 0.0 | 103.7 | 14.3 |
| 1 0 −8 | 2.5683 | 34.91 | 2 | 11.3 | 0.0 | 39.9 | 2.0 |
| 0 0 16 | 2.5369 | 35.35 | 2 | 165.8 | 0.8 | 70.1 | 6.1 |
| 1 1 0 | 2.5358 | 35.37 | 2 | 98.1 | 0.3 | 39.6 | 1.9 |
| 1 1 −1 | 2.5356 | 35.37 | 2 | 101.9 | 0.3 | 61.2 | 4.6 |
| −1 1 1 | 2.5343 | 35.39 | 2 | 92.3 | 0.2 | 46.1 | 2.6 |
| 0 1 −14 | 2.5302 | 35.45 | 2 | 7.4 | 0.0 | 97.5 | 11.7 |
| 1 −1 1 | 2.5294 | 35.46 | 2 | 100.0 | 0.3 | 66.5 | 5.4 |
| 0 2 0 | 2.5263 | 35.51 | 2 | 124.1 | 0.4 | 51.8 | 3.3 |
| 1 1 1 | 2.5262 | 35.51 | 2 | 81.3 | 0.2 | 51.7 | 3.3 |
| 0 2 −1 | 2.5236 | 35.54 | 2 | 85.2 | 0.2 | 119.2 | 17.3 |
| −1 1 2 | 2.5220 | 35.57 | 2 | 75.0 | 0.2 | 55.2 | 3.7 |
| 0 2 1 | 2.5192 | 35.61 | 2 | 109.8 | 0.3 | 42.0 | 2.1 |
| 1 −1 2 | 2.5124 | 35.71 | 2 | 97.0 | 0.3 | 29.4 | 1.0 |
| 0 2 −2 | 2.5113 | 35.72 | 2 | 75.7 | 0.2 | 35.6 | 1.5 |
| 1 0 8 | 2.5106 | 35.73 | 2 | 21.2 | 0.0 | 51.3 | 3.2 |
| 1 1 −3 | 2.5060 | 35.80 | 2 | 82.3 | 0.2 | 55.9 | 3.8 |
| 0 2 2 | 2.5026 | 35.85 | 2 | 93.2 | 0.2 | 36.3 | 1.6 |
| −1 1 3 | 2.5004 | 35.89 | 2 | 65.9 | 0.1 | 42.4 | 2.2 |
| 0 1 14 | 2.4995 | 35.90 | 2 | 3.3 | 0.0 | 31.1 | 1.2 |
| 1 0 −9 | 2.4885 | 36.06 | 2 | 16.9 | 0.0 | 32.8 | 1.3 |
| 1 1 3 | 2.4791 | 36.20 | 2 | 49.7 | 0.1 | 84.2 | 8.4 |
| −1 1 4 | 2.4701 | 36.34 | 2 | 54.5 | 0.1 | 46.4 | 2.5 |
| 1 −1 4 | 2.4521 | 36.62 | 2 | 50.7 | 0.1 | 61.1 | 4.3 |
| 0 2 4 | 2.4434 | 36.75 | 2 | 61.6 | 0.1 | 35.9 | 1.5 |
| 1 1 −5 | 2.4413 | 36.79 | 2 | 57.7 | 0.1 | 43.7 | 2.2 |
| −1 1 5 | 2.4321 | 36.93 | 2 | 64.0 | 0.1 | 58.5 | 3.9 |
| 1 0 −10 | 2.4072 | 37.33 | 2 | 21.2 | 0.0 | 57.3 | 3.7 |
| 1 1 5 | 2.4003 | 37.44 | 2 | 84.0 | 0.2 | 45.6 | 2.3 |
| 0 1 −15 | 2.3996 | 37.45 | 2 | 7.1 | 0.0 | 41.3 | 1.9 |
| 1 1 −6 | 2.3981 | 37.47 | 2 | 102.5 | 0.3 | 38.8 | 1.7 |
| 0 0 17 | 2.3877 | 37.64 | 2 | 190.1 | 0.9 | 77.1 | 6.5 |
| 1 −1 6 | 2.3632 | 38.05 | 2 | 137.6 | 0.5 | 34.7 | 1.3 |
| 0 2 6 | 2.3558 | 38.17 | 2 | 138.8 | 0.5 | 48.1 | 2.5 |
| 1 0 10 | 2.3481 | 38.30 | 2 | 10.1 | 0.0 | 60.8 | 3.9 |
| 1 −1 7 | 2.3109 | 38.94 | 2 | 167.4 | 0.7 | 31.7 | 1.0 |
| 0 2 7 | 2.3042 | 39.06 | 2 | 170.0 | 0.7 | 61.3 | 3.9 |
| 1 1 −8 | 2.2958 | 39.21 | 2 | 172.6 | 0.7 | 47.7 | 2.3 |
| 0 0 18 | 2.2551 | 39.95 | 2 | 199.1 | 0.9 | 65.0 | 4.2 |
| 1 −1 8 | 2.2550 | 39.95 | 2 | 182.0 | 0.7 | 62.2 | 3.8 |
| 0 2 8 | 2.2488 | 40.06 | 2 | 183.7 | 0.8 | 44.7 | 2.0 |
| 1 0 −12 | 2.2451 | 40.13 | 2 | 2.4 | 0.0 | 46.5 | 2.1 |
| 1 1 8 | 2.2418 | 40.19 | 2 | 167.9 | 0.6 | 33.3 | 1.1 |
| 1 1 −9 | 2.2390 | 40.25 | 2 | 182.1 | 0.7 | 68.8 | 4.6 |
| −1 1 9 | 2.2259 | 40.49 | 2 | 171.1 | 0.6 | 35.8 | 1.2 |
| 0 2 −9 | 2.2175 | 40.65 | 2 | 161.4 | 0.6 | 38.6 | 1.4 |
| 1 −1 9 | 2.1964 | 41.06 | 2 | 176.1 | 0.7 | 70.3 | 4.7 |
| 0 2 9 | 2.1909 | 41.17 | 2 | 173.5 | 0.6 | 37.9 | 1.3 |
| 1 1 9 | 2.1828 | 41.33 | 2 | 168.9 | 0.6 | 65.9 | 4.0 |
| 1 1 −10 | 2.1800 | 41.38 | 2 | 171.7 | 0.6 | 63.9 | 3.8 |
| −1 1 10 | 2.1664 | 41.66 | 2 | 164.8 | 0.6 | 83.9 | 6.5 |
| 0 2 −10 | 2.1586 | 41.81 | 2 | 163.0 | 0.5 | 43.8 | 1.7 |
| 0 0 19 | 2.1364 | 42.27 | 2 | 186.5 | 0.7 | 47.0 | 2.0 |
| 1 −1 10 | 2.1363 | 42.27 | 2 | 153.3 | 0.5 | 42.9 | 1.6 |
| 0 2 10 | 2.1314 | 42.37 | 2 | 143.9 | 0.4 | 37.6 | 1.3 |
| 1 1 10 | 2.1225 | 42.56 | 2 | 154.3 | 0.5 | 71.4 | 4.5 |
| −1 1 11 | 2.1058 | 42.91 | 2 | 148.6 | 0.4 | 59.4 | 3.1 |
| 0 2 −11 | 2.0985 | 43.07 | 2 | 148.7 | 0.4 | 45.1 | 1.8 |
| 1 1 11 | 2.0615 | 43.88 | 2 | 125.0 | 0.3 | 47.8 | 1.9 |
| 0 2 −12 | 2.0380 | 44.42 | 2 | 119.2 | 0.3 | 41.2 | 1.4 |
| 0 0 20 | 2.0295 | 44.61 | 2 | 152.1 | 0.4 | 38.4 | 1.2 |
| 0 2 −13 | 1.9777 | 45.85 | 2 | 79.3 | 0.1 | 49.0 | 1.9 |
| 1 0 15 | 1.9633 | 46.20 | 2 | 11.7 | 0.0 | 44.2 | 1.5 |
| 1 1 14 | 1.8812 | 48.34 | 2 | 63.7 | 0.1 | 42.3 | 1.3 |
| −1 1 15 | 1.8653 | 48.78 | 2 | 74.8 | 0.1 | 40.5 | 1.1 |
| 0 2 −16 | 1.8029 | 50.59 | 2 | 92.2 | 0.1 | 39.7 | 1.0 |
| 1 2 8 | 1.7743 | 51.46 | 2 | 7.4 | 0.0 | 40.9 | 1.1 |
| 1 −2 9 | 1.7582 | 51.97 | 2 | 4.5 | 0.0 | 41.4 | 1.1 |
| 1 2 −10 | 1.7498 | 52.24 | 2 | 6.7 | 0.0 | 60.5 | 2.3 |
| 1 2 9 | 1.7443 | 52.41 | 2 | 5.5 | 0.0 | 45.6 | 1.3 |
| 1 −2 10 | 1.7272 | 52.97 | 2 | 16.6 | 0.0 | 42.2 | 1.1 |
| 1 2 −11 | 1.7184 | 53.26 | 2 | 13.8 | 0.0 | 47.8 | 1.4 |
| 1 0 19 | 1.7056 | 53.70 | 2 | 15.8 | 0.0 | 42.0 | 1.1 |
| 1 −2 11 | 1.6949 | 54.06 | 2 | 17.2 | 0.0 | 55.7 | 1.8 |
| −1 2 12 | 1.6707 | 54.91 | 2 | 19.6 | 0.0 | 49.1 | 1.4 |
| 0 0 26 | 1.5612 | 59.13 | 2 | 57.8 | 0.0 | 77.4 | 3.1 |
| 0 3 12 | 1.4992 | 61.83 | 2 | 12.0 | 0.0 | 65.2 | 2.0 |
| 1 1 −23 | 1.4692 | 63.24 | 2 | 56.7 | 0.0 | 53.8 | 1.3 |
| 0 3 −14 | 1.4654 | 63.43 | 2 | 17.7 | 0.0 | 68.9 | 2.2 |
| 2 0 −4 | 1.4566 | 63.85 | 2 | 84.6 | 0.1 | 48.0 | 1.1 |
| 1 3 3 | 1.4479 | 64.28 | 2 | 57.0 | 0.0 | 56.3 | 1.4 |
| −1 3 4 | 1.4460 | 64.38 | 2 | 46.6 | 0.0 | 48.3 | 1.1 |
| 1 −1 24 | 1.3972 | 66.91 | 2 | 104.2 | 0.1 | 52.6 | 1.2 |
| 1 1 24 | 1.3881 | 67.41 | 2 | 106.4 | 0.1 | 64.4 | 1.8 |
| 0 2 25 | 1.3572 | 69.16 | 2 | 139.0 | 0.1 | 57.3 | 1.3 |

### Limits

Texture, absorption, anomalous scattering and diffuse scattering are left out. The peaks' angles have no error bar, since the learned potential's relaxed structure is too far from DFT's for their lines to be compared. No thermal factors or expansion could be calculated for S8, since too many of its interpolated phonons in the learned potential are imaginary. Ordinary hydrogen gives neutrons a large incoherent background, and the deuteride's strengths would differ.

## Optical properties of SiMo3H22 in polymorph S8

It is one ordered structure, in space group P1.

#### Set-up

The cell has 52 atoms, and these vectors in Å, which fix the axes x, y and z and all fractional coordinates: a₁ = (2.9335, -0.0001, 0.0000); a₂ = (0.0000, 5.0531, -0.0009); a₃ = (1.0639, 0.5806, 40.5909). The ground state is that of r²SCAN+rVV10 in VASP, at 600 eV on an 11×7×1 mesh, with 136 valence electrons.

```
       N       E                     dE             d eps       ncg     rms          rms(c)
DAV:   1    -0.333641258521E+03   -0.33364E+03   -0.36756E+01 14128   0.252E+01    0.126E+01
DAV:   2    -0.355999520996E+03   -0.22358E+02   -0.14480E+02 15624   0.393E+01    0.278E+01
DAV:   3    -0.325305149252E+03    0.30694E+02   -0.11234E+02 14824   0.238E+01    0.508E+00
DAV:   4    -0.326905802913E+03   -0.16007E+01   -0.49713E+00 13760   0.777E+00    0.285E+00
DAV:   5    -0.326948714597E+03   -0.42912E-01   -0.55521E-01 14552   0.345E+00    0.231E+00
DAV:   6    -0.326890115991E+03    0.58599E-01   -0.13879E-01 14704   0.234E+00    0.155E+00
DAV:   7    -0.326863752327E+03    0.26364E-01   -0.17165E-01 14872   0.247E+00    0.112E+00
DAV:   8    -0.326823241634E+03    0.40511E-01   -0.92745E-02 14760   0.196E+00    0.426E-01
DAV:   9    -0.326820767526E+03    0.24741E-02   -0.21183E-02 13344   0.732E-01    0.334E-01
DAV:  10    -0.326815261671E+03    0.55059E-02   -0.49247E-03 14320   0.476E-01    0.261E-01
DAV:  11    -0.326807708372E+03    0.75533E-02   -0.28700E-03 14096   0.374E-01    0.197E-01
DAV:  12    -0.326798835373E+03    0.88730E-02   -0.21950E-03 13776   0.311E-01    0.160E-01
DAV:  13    -0.326789691046E+03    0.91443E-02   -0.40679E-03 14544   0.402E-01    0.166E-01
DAV:  14    -0.326785477392E+03    0.42137E-02   -0.34016E-03 13984   0.328E-01    0.122E-01
DAV:  15    -0.326781150053E+03    0.43273E-02   -0.14433E-03 13328   0.297E-01    0.883E-02
DAV:  16    -0.326778522195E+03    0.26279E-02   -0.21850E-03 12416   0.246E-01    0.524E-02
DAV:  17    -0.326777027166E+03    0.14950E-02   -0.16598E-03 11104   0.213E-01    0.483E-02
DAV:  18    -0.326775228482E+03    0.17987E-02   -0.15533E-03 10248   0.213E-01    0.383E-02
DAV:  19    -0.326773584270E+03    0.16442E-02   -0.16003E-03 10704   0.192E-01    0.339E-02
DAV:  20    -0.326771994020E+03    0.15902E-02   -0.73378E-04  9896   0.177E-01    0.302E-02
DAV:  21    -0.326770936541E+03    0.10575E-02   -0.70143E-04 10416   0.173E-01    0.281E-02
DAV:  22    -0.326770525601E+03    0.41094E-03   -0.10671E-03  9312   0.143E-01    0.201E-02
DAV:  23    -0.326770377870E+03    0.14773E-03   -0.82013E-04  9008   0.110E-01    0.163E-02
DAV:  24    -0.326770343321E+03    0.34549E-04   -0.78824E-04  9216   0.739E-02    0.165E-02
DAV:  25    -0.326770347107E+03   -0.37867E-05   -0.36145E-04  8704   0.385E-02    0.201E-02
DAV:  26    -0.326770351151E+03   -0.40435E-05   -0.25262E-05  8856   0.132E-02
   1 F= -.32677035E+03 E0= -.32675319E+03  d E =-.343139E-01
```

Its density was then held while many empty bands were found on other meshes. ε₂ is the sum of the squared dipoles of all the vertical transitions at each energy, broadened by Gaussians of 0.2 eV, and ε₁ follows from it by the Kramers–Kronig relation. This treats electrons and holes as independent, so it has no excitons, no local fields and no transitions that need a phonon. These are the optical run's main settings.

```
ENCUT = 600
NBANDS = 244
ISMEAR = 0
SIGMA = 0.2
METAGGA = R2SCAN
LUSE_VDW = True
BPARAM = 11.95
CPARAM = 0.0093
ICHARG = 11
LOPTICS = True
OMEGAMAX = 120
NEDOS = 12001
CSHIFT = 0.01
```

#### Convergence

Bands cross the Fermi level, so there is no gap, and the free electrons screen light with a plasma energy ωp, which their velocities at the Fermi level set. The run has no spin. Magnetic order or a larger cell, which it doesn't allow, could open a gap. A run is complete up to its top band's lowest level, measured from the Fermi level, and VASP rounds the number of bands up to suit its processors.

On the 11×7×2 mesh VASP gives this tensor of ωp², in eV²:

```
 plasma frequency squared (from intraband transitions)
       2.452      -0.004      -0.000
      -0.004       2.141      -0.000
      -0.000      -0.000       0.000
```

On the 12×7×2 mesh VASP gives this tensor of ωp², in eV²:

```
 plasma frequency squared (from intraband transitions)
       2.943      -0.002       0.000
      -0.002       2.052      -0.000
       0.000      -0.000       0.000
```

On the 13×8×2 mesh VASP gives this tensor of ωp², in eV²:

```
 plasma frequency squared (from intraband transitions)
       3.152      -0.001      -0.000
      -0.001       2.423      -0.000
      -0.000      -0.000       0.000
```

| Mesh | Distinct points | Bands | Complete to (eV) | ωp² along x (eV²) | Along y | Along z |
| --- | --- | --- | --- | --- | --- | --- |
| 11×7×2 | 78 | 256 | 24.36 | 2.45 | 2.14 | 0.00 |
| 12×7×2 | 86 | 256 | 24.31 | 2.94 | 2.05 | 0.00 |
| 13×8×2 | 106 | 256 | 24.41 | 3.15 | 2.42 | 0.00 |

A metal's sums are rough, so the meshes are averaged. The free electrons add −ωp² / (ω (ω + iγ)) to the tensor, with an assumed damping γ of 0.1 eV. VASP's mean ωp² is 1.685 eV², whose root is 1.30 eV.

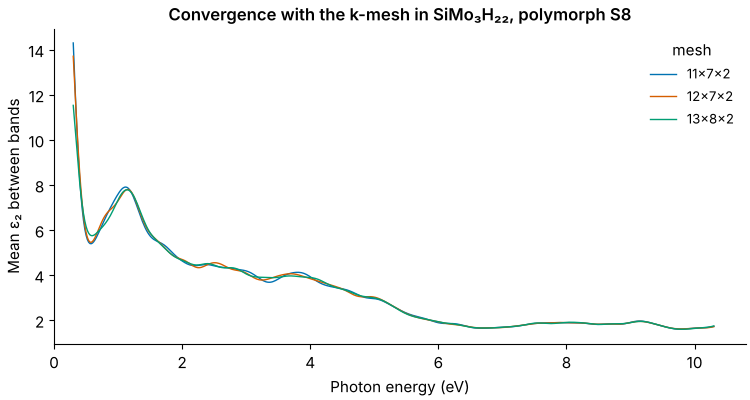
The mean ε₂ of transitions between bands on each k-mesh, as calculated, with no shift and no further smoothing.

#### The spectrum

 These are rows of VASP's imaginary part, every 0.1 eV and then every 0.5, on the 13×8×2 mesh, which has only the transitions between bands.

```
  frequency dependent IMAGINARY DIELECTRIC FUNCTION (independent particle, no local field effects) density-density
     E(ev)      X         Y         Z
    0.100000   14.569960   13.376848    0.180966
    0.200000   20.812226   18.644366    0.444214
    0.300000   18.107784   15.630764    0.863368
    0.400000   12.462769   10.437801    1.492655
    0.500000    8.580270    7.513659    2.380313
    0.600000    6.852773    6.865450    3.525954
    0.700000    6.286156    6.883517    4.717863
    0.800000    6.394981    6.824045    5.652168
    0.900000    6.901123    7.070121    6.284876
    1.000000    7.478131    7.783040    6.760566
    1.100000    7.857449    8.280914    7.105771
    1.200000    7.766741    8.119837    7.184243
    1.300000    7.068631    7.458188    6.963013
    1.400000    6.060907    6.544476    6.717303
    1.500000    5.255055    5.723312    6.653968
    1.600000    4.809803    5.248945    6.576857
    1.700000    4.511398    5.091984    6.216473
    1.800000    4.288923    5.152743    5.554036
    1.900000    4.306690    5.281464    4.779081
    2.000000    4.607688    5.303796    4.054732
    2.100000    4.986134    5.185508    3.439935
    2.200000    5.281915    5.037301    3.039475
    2.300000    5.527424    5.002470    2.886295
    2.400000    5.638164    5.071842    2.821725
    2.500000    5.463916    5.109311    2.763344
    2.600000    5.148771    5.086730    2.802285
    2.700000    4.920817    5.035816    3.018276
    2.800000    4.733722    4.891684    3.336212
    2.900000    4.467111    4.644475    3.536471
    3.000000    4.209835    4.424226    3.520960
    3.100000    4.088659    4.300172    3.437576
    3.200000    4.093575    4.204781    3.425868
    3.300000    4.160620    4.075174    3.452162
    3.400000    4.242024    3.972196    3.443222
    3.500000    4.322086    3.989355    3.398654
    3.600000    4.384539    4.087616    3.365100
    3.700000    4.386788    4.145119    3.361860
    3.800000    4.353402    4.113926    3.356284
    3.900000    4.360158    4.033494    3.348948
    4.000000    4.369290    3.944772    3.368870
    4.100000    4.279508    3.836812    3.390087
    4.200000    4.086515    3.664810    3.386307
    4.300000    3.863132    3.439211    3.394323
    4.400000    3.669549    3.250774    3.439460
    4.500000    3.506979    3.130309    3.489117
    4.600000    3.333441    2.997637    3.510250
    4.700000    3.141698    2.810510    3.535419
    4.800000    2.977193    2.618991    3.621603
    4.900000    2.858310    2.468965    3.754148
    5.000000    2.755116    2.351595    3.857148
    5.100000    2.644491    2.240206    3.842430
    5.200000    2.518919    2.121874    3.679563
    5.300000    2.375181    1.988728    3.443582
    5.400000    2.230912    1.855349    3.200440
    5.500000    2.121482    1.766464    2.953911
    5.600000    2.068614    1.731623    2.723970
    5.700000    2.055197    1.704149    2.558889
    5.800000    2.036733    1.643022    2.475465
    5.900000    1.988696    1.556940    2.426956
    6.000000    1.928479    1.492630    2.358977
    6.100000    1.894685    1.479124    2.259098
    6.200000    1.902948    1.492148    2.138717
    6.300000    1.910970    1.482717    2.015523
    6.400000    1.875223    1.436044    1.918003
    6.500000    1.814855    1.385952    1.867637
    6.600000    1.771675    1.364818    1.848254
    6.700000    1.759625    1.371530    1.827988
    6.800000    1.765038    1.394855    1.806766
    6.900000    1.762775    1.428467    1.809341
    7.000000    1.737062    1.466511    1.850791
    7.100000    1.689546    1.510520    1.919910
    7.200000    1.636422    1.560466    1.996599
    7.300000    1.608351    1.603140    2.089694
    7.400000    1.622307    1.627834    2.213329
    7.500000    1.642339    1.630497    2.330773
    7.600000    1.615353    1.612071    2.394225
    7.700000    1.546430    1.595803    2.422063
    7.800000    1.488816    1.610781    2.466414
    7.900000    1.474845    1.651717    2.520815
    8.000000    1.488775    1.693232    2.536262
    8.100000    1.493412    1.727530    2.504618
    8.200000    1.472311    1.762952    2.448482
    8.300000    1.438690    1.796408    2.369325
    8.400000    1.410181    1.816453    2.273425
    8.500000    1.400579    1.834918    2.200657
    8.600000    1.419341    1.874889    2.164554
    8.700000    1.458081    1.927521    2.120815
    8.800000    1.501835    1.973517    2.044033
    8.900000    1.551616    2.022909    1.982373
    9.000000    1.610086    2.078254    1.991794
    9.100000    1.663975    2.106550    2.045035
    9.200000    1.693550    2.072565    2.061885
    9.300000    1.684094    1.981376    2.016962
    9.400000    1.634978    1.868592    1.946168
    9.500000    1.564792    1.751848    1.887378
    9.600000    1.499322    1.637014    1.855012
    9.700000    1.456664    1.554731    1.836486
    9.800000    1.438756    1.538569    1.820730
    9.900000    1.435412    1.585032    1.812642
   10.000000    1.440440    1.659867    1.805426
   10.100000    1.463537    1.723045    1.786394
   10.200000    1.529217    1.760216    1.769817
   10.300000    1.645467    1.799660    1.788003
   10.500000    1.878586    2.058414    1.998403
   11.000000    2.577234    3.164366    2.763965
   11.500000    3.240806    3.442970    3.022591
   12.000000    2.710531    2.478718    2.330694
   12.500000    1.929026    1.802155    1.752026
   13.000000    1.315333    1.382448    1.375541
   13.500000    1.121629    1.248582    1.173374
   14.000000    1.012292    1.096741    1.080081
   14.500000    0.990069    1.023153    0.977223
   15.000000    0.929280    0.922697    0.891754
   15.500000    0.867538    0.790542    0.772615
   16.000000    0.819757    0.748980    0.729814
   16.500000    0.766909    0.770174    0.768698
   17.000000    0.720915    0.730984    0.697520
   17.500000    0.686182    0.682875    0.691473
   18.000000    0.614014    0.619640    0.617932
   18.500000    0.538072    0.556699    0.561299
   19.000000    0.490668    0.512768    0.508269
   19.500000    0.456246    0.487790    0.484352
   20.000000    0.415022    0.434167    0.446160
   20.500000    0.351376    0.390497    0.385626
   21.000000    0.325896    0.330950    0.338004
   21.500000    0.275628    0.292930    0.308665
   22.000000    0.251743    0.258313    0.288490
   22.500000    0.234379    0.229042    0.263577
   23.000000    0.226919    0.214762    0.232797
   23.500000    0.223540    0.202726    0.211470
   24.000000    0.221973    0.192279    0.190239
```

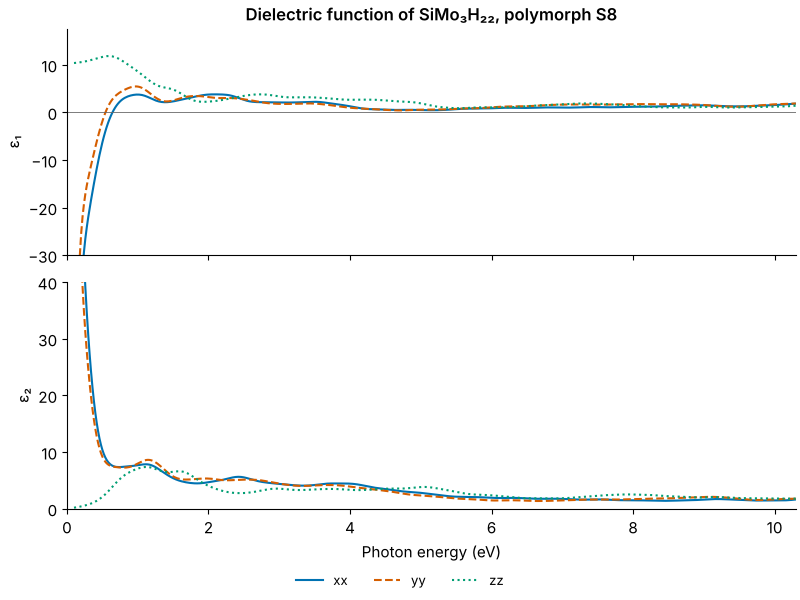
The real (top) and imaginary (bottom) diagonal parts of the dielectric tensor from independent transitions in r²SCAN+rVV10, with the free electrons' term. It is drawn from 0.1 eV, with the scales cut.

The table gives the tensor that results, in the axes above, each value as a mean over 0.02 eV. The complex index is n + ik = √ε, the absorption coefficient is α = 4πk/λ, and the reflectance face on is |(√ε − 1)/(√ε + 1)|². In the table n, k and α are those of the mean of the tensor's diagonal, and R is the mean over its three principal polarisations.

| Energy (eV) | ε₁ xx | ε₁ yy | ε₁ zz | ε₂ xx | ε₂ yy | ε₂ zz | n | k | α (1/µm) | R (%) |
| --- | --- | --- | --- | --- | --- | --- | --- | --- | --- | --- |
| 0.2 | -37.67 | -25.61 | 10.55 | 56.99 | 44.69 | 0.41 | 3.219 | 5.286 | 10.71 | 61.2 |
| 0.3 | -22.10 | -13.87 | 10.85 | 30.83 | 24.82 | 0.74 | 2.470 | 3.804 | 11.57 | 57.5 |
| 0.4 | -13.44 | -7.37 | 11.26 | 17.03 | 14.18 | 1.25 | 2.012 | 2.689 | 10.90 | 53.3 |
| 0.5 | -6.33 | -1.86 | 11.67 | 10.42 | 9.22 | 2.09 | 2.060 | 1.757 | 8.90 | 44.9 |
| 0.6 | -1.45 | 1.78 | 11.84 | 7.98 | 7.66 | 3.29 | 2.404 | 1.313 | 7.98 | 36.0 |
| 0.7 | 1.43 | 3.66 | 11.50 | 7.38 | 7.34 | 4.65 | 2.649 | 1.219 | 8.65 | 32.1 |
| 0.8 | 2.90 | 4.64 | 10.67 | 7.40 | 7.25 | 5.79 | 2.757 | 1.236 | 10.02 | 31.3 |
| 0.9 | 3.55 | 5.28 | 9.66 | 7.52 | 7.42 | 6.55 | 2.794 | 1.282 | 11.69 | 31.3 |
| 1.0 | 3.75 | 5.43 | 8.61 | 7.68 | 7.98 | 7.08 | 2.789 | 1.359 | 13.77 | 31.8 |
| 1.1 | 3.49 | 4.82 | 7.45 | 7.84 | 8.54 | 7.36 | 2.716 | 1.457 | 16.24 | 32.3 |
| 1.2 | 2.85 | 3.69 | 6.32 | 7.65 | 8.51 | 7.23 | 2.568 | 1.519 | 18.47 | 32.2 |
| 1.3 | 2.30 | 2.70 | 5.54 | 6.97 | 7.75 | 6.79 | 2.398 | 1.495 | 19.70 | 31.0 |
| 1.4 | 2.14 | 2.31 | 5.17 | 6.11 | 6.64 | 6.48 | 2.278 | 1.407 | 19.97 | 29.0 |
| 1.5 | 2.31 | 2.51 | 4.80 | 5.40 | 5.70 | 6.52 | 2.225 | 1.320 | 20.07 | 27.0 |
| 1.6 | 2.62 | 2.96 | 4.07 | 4.91 | 5.24 | 6.60 | 2.198 | 1.270 | 20.59 | 25.7 |
| 1.7 | 2.96 | 3.31 | 3.14 | 4.62 | 5.15 | 6.27 | 2.160 | 1.238 | 21.33 | 24.9 |
| 1.8 | 3.28 | 3.44 | 2.47 | 4.49 | 5.22 | 5.51 | 2.120 | 1.196 | 21.83 | 24.1 |
| 1.9 | 3.58 | 3.40 | 2.24 | 4.51 | 5.32 | 4.69 | 2.098 | 1.153 | 22.21 | 23.4 |
| 2.0 | 3.76 | 3.22 | 2.27 | 4.68 | 5.33 | 4.04 | 2.084 | 1.123 | 22.77 | 22.7 |
| 2.1 | 3.79 | 3.05 | 2.41 | 4.88 | 5.20 | 3.53 | 2.070 | 1.096 | 23.33 | 22.0 |
| 2.2 | 3.76 | 3.01 | 2.63 | 5.10 | 5.05 | 3.14 | 2.069 | 1.071 | 23.87 | 21.4 |
| 2.3 | 3.59 | 3.02 | 2.91 | 5.40 | 5.03 | 2.88 | 2.077 | 1.068 | 24.90 | 21.4 |
| 2.4 | 3.17 | 2.94 | 3.20 | 5.62 | 5.10 | 2.76 | 2.069 | 1.086 | 26.42 | 21.7 |
| 2.5 | 2.63 | 2.76 | 3.47 | 5.54 | 5.13 | 2.77 | 2.040 | 1.098 | 27.83 | 22.0 |
| 2.6 | 2.28 | 2.54 | 3.68 | 5.20 | 5.13 | 2.89 | 2.009 | 1.097 | 28.91 | 22.1 |
| 2.7 | 2.16 | 2.27 | 3.79 | 4.87 | 5.07 | 3.09 | 1.984 | 1.094 | 29.95 | 22.0 |
| 2.8 | 2.14 | 2.02 | 3.76 | 4.65 | 4.89 | 3.33 | 1.959 | 1.095 | 31.07 | 21.9 |
| 2.9 | 2.12 | 1.86 | 3.58 | 4.50 | 4.65 | 3.51 | 1.929 | 1.094 | 32.16 | 21.6 |
| 3.0 | 2.10 | 1.80 | 3.34 | 4.38 | 4.43 | 3.54 | 1.895 | 1.086 | 33.01 | 21.1 |
| 3.1 | 2.08 | 1.78 | 3.19 | 4.26 | 4.25 | 3.43 | 1.867 | 1.065 | 33.47 | 20.5 |
| 3.2 | 2.09 | 1.81 | 3.17 | 4.15 | 4.11 | 3.33 | 1.854 | 1.041 | 33.77 | 20.0 |
| 3.3 | 2.14 | 1.86 | 3.19 | 4.08 | 4.03 | 3.30 | 1.856 | 1.025 | 34.29 | 19.7 |
| 3.4 | 2.21 | 1.89 | 3.19 | 4.09 | 4.05 | 3.34 | 1.866 | 1.025 | 35.32 | 19.7 |
| 3.5 | 2.24 | 1.85 | 3.15 | 4.19 | 4.11 | 3.41 | 1.871 | 1.043 | 37.00 | 20.1 |
| 3.6 | 2.15 | 1.73 | 3.06 | 4.35 | 4.17 | 3.46 | 1.861 | 1.073 | 39.14 | 20.6 |
| 3.7 | 1.95 | 1.56 | 2.94 | 4.44 | 4.18 | 3.49 | 1.834 | 1.101 | 41.30 | 21.0 |
| 3.8 | 1.74 | 1.37 | 2.81 | 4.46 | 4.16 | 3.48 | 1.797 | 1.122 | 43.20 | 21.2 |
| 3.9 | 1.54 | 1.16 | 2.70 | 4.46 | 4.06 | 3.42 | 1.756 | 1.133 | 44.79 | 21.3 |
| 4.0 | 1.28 | 0.99 | 2.66 | 4.43 | 3.91 | 3.33 | 1.712 | 1.136 | 46.05 | 21.3 |
| 4.1 | 1.00 | 0.87 | 2.67 | 4.30 | 3.74 | 3.29 | 1.671 | 1.131 | 46.99 | 21.3 |
| 4.2 | 0.78 | 0.79 | 2.69 | 4.07 | 3.60 | 3.31 | 1.634 | 1.120 | 47.66 | 21.1 |
| 4.3 | 0.68 | 0.70 | 2.68 | 3.82 | 3.46 | 3.37 | 1.605 | 1.107 | 48.23 | 20.9 |
| 4.4 | 0.64 | 0.61 | 2.62 | 3.62 | 3.31 | 3.46 | 1.579 | 1.097 | 48.94 | 20.7 |
| 4.5 | 0.59 | 0.54 | 2.51 | 3.47 | 3.16 | 3.53 | 1.551 | 1.092 | 49.80 | 20.5 |
| 4.6 | 0.54 | 0.46 | 2.39 | 3.30 | 2.99 | 3.55 | 1.517 | 1.082 | 50.43 | 20.3 |
| 4.7 | 0.53 | 0.42 | 2.31 | 3.13 | 2.78 | 3.55 | 1.486 | 1.060 | 50.52 | 19.8 |
| 4.8 | 0.55 | 0.46 | 2.25 | 3.00 | 2.57 | 3.60 | 1.471 | 1.039 | 50.56 | 19.2 |
| 4.9 | 0.54 | 0.53 | 2.14 | 2.91 | 2.43 | 3.72 | 1.461 | 1.033 | 51.32 | 18.8 |
| 5.0 | 0.50 | 0.58 | 1.90 | 2.80 | 2.34 | 3.83 | 1.439 | 1.039 | 52.66 | 18.7 |
| 5.1 | 0.47 | 0.59 | 1.57 | 2.66 | 2.25 | 3.82 | 1.399 | 1.040 | 53.73 | 18.5 |
| 5.2 | 0.47 | 0.60 | 1.28 | 2.50 | 2.15 | 3.66 | 1.353 | 1.023 | 53.92 | 18.0 |
| 5.3 | 0.50 | 0.62 | 1.09 | 2.34 | 2.03 | 3.45 | 1.313 | 0.993 | 53.32 | 17.1 |
| 5.4 | 0.58 | 0.67 | 0.96 | 2.21 | 1.90 | 3.22 | 1.282 | 0.952 | 52.13 | 16.1 |
| 5.5 | 0.69 | 0.75 | 0.89 | 2.12 | 1.80 | 2.97 | 1.265 | 0.909 | 50.66 | 14.9 |
| 5.6 | 0.77 | 0.82 | 0.90 | 2.09 | 1.75 | 2.74 | 1.260 | 0.870 | 49.39 | 14.0 |
| 5.7 | 0.80 | 0.86 | 0.98 | 2.08 | 1.70 | 2.57 | 1.260 | 0.840 | 48.53 | 13.2 |
| 5.8 | 0.81 | 0.89 | 1.06 | 2.05 | 1.62 | 2.48 | 1.258 | 0.815 | 47.92 | 12.6 |
| 5.9 | 0.82 | 0.96 | 1.08 | 1.98 | 1.53 | 2.44 | 1.255 | 0.790 | 47.24 | 12.0 |
| 6.0 | 0.87 | 1.06 | 1.05 | 1.92 | 1.46 | 2.37 | 1.256 | 0.762 | 46.37 | 11.4 |
| 6.1 | 0.94 | 1.17 | 1.04 | 1.89 | 1.45 | 2.26 | 1.264 | 0.739 | 45.68 | 10.8 |
| 6.2 | 0.98 | 1.24 | 1.06 | 1.90 | 1.48 | 2.13 | 1.272 | 0.724 | 45.48 | 10.5 |
| 6.3 | 0.97 | 1.26 | 1.11 | 1.92 | 1.50 | 2.01 | 1.272 | 0.711 | 45.37 | 10.3 |
| 6.4 | 0.95 | 1.26 | 1.20 | 1.88 | 1.47 | 1.91 | 1.270 | 0.690 | 44.77 | 9.8 |
| 6.5 | 0.95 | 1.30 | 1.31 | 1.82 | 1.41 | 1.85 | 1.276 | 0.664 | 43.74 | 9.3 |
| 6.6 | 0.98 | 1.38 | 1.41 | 1.77 | 1.37 | 1.84 | 1.292 | 0.642 | 42.94 | 8.9 |
| 6.7 | 1.03 | 1.46 | 1.48 | 1.75 | 1.36 | 1.84 | 1.312 | 0.629 | 42.74 | 8.8 |
| 6.8 | 1.05 | 1.54 | 1.54 | 1.76 | 1.39 | 1.83 | 1.330 | 0.624 | 42.99 | 8.8 |
| 6.9 | 1.04 | 1.60 | 1.62 | 1.76 | 1.43 | 1.82 | 1.344 | 0.621 | 43.43 | 8.8 |
| 7.0 | 1.02 | 1.64 | 1.72 | 1.74 | 1.47 | 1.84 | 1.358 | 0.620 | 43.98 | 8.9 |
| 7.1 | 1.01 | 1.67 | 1.81 | 1.68 | 1.52 | 1.91 | 1.372 | 0.621 | 44.68 | 9.0 |
| 7.2 | 1.04 | 1.67 | 1.86 | 1.63 | 1.56 | 2.00 | 1.385 | 0.625 | 45.63 | 9.1 |
| 7.3 | 1.10 | 1.67 | 1.88 | 1.60 | 1.60 | 2.10 | 1.396 | 0.634 | 46.88 | 9.3 |
| 7.4 | 1.13 | 1.65 | 1.87 | 1.62 | 1.62 | 2.21 | 1.404 | 0.647 | 48.54 | 9.5 |
| 7.5 | 1.12 | 1.64 | 1.83 | 1.64 | 1.62 | 2.31 | 1.403 | 0.662 | 50.34 | 9.8 |
| 7.6 | 1.08 | 1.65 | 1.76 | 1.62 | 1.61 | 2.38 | 1.395 | 0.671 | 51.67 | 9.9 |
| 7.7 | 1.08 | 1.67 | 1.69 | 1.56 | 1.61 | 2.44 | 1.390 | 0.673 | 52.51 | 9.9 |
| 7.8 | 1.11 | 1.70 | 1.60 | 1.51 | 1.63 | 2.49 | 1.389 | 0.676 | 53.43 | 9.9 |
| 7.9 | 1.16 | 1.72 | 1.49 | 1.50 | 1.65 | 2.52 | 1.386 | 0.682 | 54.63 | 10.0 |
| 8.0 | 1.18 | 1.73 | 1.38 | 1.49 | 1.68 | 2.51 | 1.379 | 0.687 | 55.71 | 10.1 |
| 8.1 | 1.19 | 1.74 | 1.29 | 1.48 | 1.72 | 2.48 | 1.372 | 0.690 | 56.61 | 10.2 |
| 8.2 | 1.20 | 1.74 | 1.21 | 1.45 | 1.76 | 2.44 | 1.364 | 0.691 | 57.46 | 10.2 |
| 8.3 | 1.23 | 1.72 | 1.12 | 1.42 | 1.80 | 2.38 | 1.354 | 0.689 | 57.94 | 10.1 |
| 8.4 | 1.29 | 1.71 | 1.07 | 1.40 | 1.81 | 2.29 | 1.348 | 0.679 | 57.83 | 9.9 |
| 8.5 | 1.35 | 1.72 | 1.06 | 1.40 | 1.83 | 2.21 | 1.352 | 0.671 | 57.84 | 9.8 |
| 8.6 | 1.40 | 1.72 | 1.06 | 1.43 | 1.88 | 2.17 | 1.358 | 0.672 | 58.60 | 9.9 |
| 8.7 | 1.43 | 1.70 | 1.04 | 1.46 | 1.93 | 2.11 | 1.358 | 0.676 | 59.59 | 9.9 |
| 8.8 | 1.46 | 1.66 | 1.04 | 1.49 | 1.97 | 2.03 | 1.358 | 0.674 | 60.14 | 9.9 |
| 8.9 | 1.49 | 1.63 | 1.11 | 1.54 | 2.02 | 1.98 | 1.366 | 0.676 | 60.97 | 9.9 |
| 9.0 | 1.50 | 1.56 | 1.17 | 1.62 | 2.07 | 2.00 | 1.373 | 0.691 | 63.04 | 10.2 |
| 9.1 | 1.45 | 1.46 | 1.15 | 1.69 | 2.10 | 2.06 | 1.364 | 0.713 | 65.78 | 10.6 |
| 9.2 | 1.37 | 1.35 | 1.09 | 1.71 | 2.07 | 2.06 | 1.340 | 0.726 | 67.67 | 10.7 |
| 9.3 | 1.31 | 1.26 | 1.04 | 1.67 | 1.99 | 2.01 | 1.312 | 0.721 | 67.96 | 10.6 |
| 9.4 | 1.28 | 1.21 | 1.03 | 1.62 | 1.88 | 1.94 | 1.291 | 0.703 | 67.00 | 10.1 |
| 9.5 | 1.27 | 1.21 | 1.05 | 1.56 | 1.76 | 1.89 | 1.280 | 0.679 | 65.34 | 9.6 |
| 9.6 | 1.30 | 1.26 | 1.09 | 1.50 | 1.64 | 1.86 | 1.280 | 0.651 | 63.31 | 9.0 |
| 9.7 | 1.36 | 1.37 | 1.12 | 1.45 | 1.56 | 1.84 | 1.294 | 0.625 | 61.47 | 8.5 |
| 9.8 | 1.43 | 1.51 | 1.15 | 1.45 | 1.54 | 1.82 | 1.317 | 0.609 | 60.52 | 8.3 |
| 9.9 | 1.49 | 1.63 | 1.18 | 1.46 | 1.59 | 1.81 | 1.340 | 0.604 | 60.62 | 8.4 |
| 10.0 | 1.55 | 1.70 | 1.21 | 1.46 | 1.66 | 1.81 | 1.360 | 0.604 | 61.22 | 8.5 |
| 10.1 | 1.63 | 1.74 | 1.24 | 1.46 | 1.72 | 1.79 | 1.378 | 0.602 | 61.58 | 8.5 |
| 10.2 | 1.75 | 1.79 | 1.31 | 1.52 | 1.74 | 1.77 | 1.404 | 0.597 | 61.76 | 8.6 |
| 10.5 | 1.87 | 2.14 | 1.61 | 1.86 | 2.05 | 1.98 | 1.516 | 0.649 | 69.07 | 10.2 |
| 11.0 | 1.83 | 1.70 | 1.39 | 2.59 | 3.20 | 2.76 | 1.570 | 0.908 | 101.22 | 15.5 |
| 11.5 | 0.87 | 0.35 | 0.38 | 3.23 | 3.38 | 3.02 | 1.376 | 1.167 | 135.99 | 21.5 |
| 12.0 | -0.20 | -0.46 | -0.34 | 2.71 | 2.49 | 2.32 | 1.048 | 1.196 | 145.50 | 25.6 |
| 12.5 | -0.42 | -0.37 | -0.27 | 1.94 | 1.79 | 1.74 | 0.867 | 1.051 | 133.20 | 24.5 |
| 13.0 | -0.31 | -0.26 | -0.24 | 1.31 | 1.40 | 1.39 | 0.749 | 0.910 | 119.87 | 22.9 |
| 13.5 | -0.06 | -0.07 | -0.03 | 1.11 | 1.22 | 1.17 | 0.746 | 0.781 | 106.91 | 18.5 |
| 14.0 | 0.14 | 0.03 | 0.00 | 1.02 | 1.14 | 1.09 | 0.755 | 0.715 | 101.52 | 15.9 |
| 14.5 | 0.19 | 0.05 | 0.07 | 1.00 | 0.99 | 0.98 | 0.740 | 0.668 | 98.16 | 14.8 |
| 15.0 | 0.17 | 0.11 | 0.12 | 0.92 | 0.92 | 0.90 | 0.726 | 0.627 | 95.36 | 13.9 |
| 15.5 | 0.25 | 0.14 | 0.19 | 0.87 | 0.80 | 0.77 | 0.718 | 0.567 | 89.02 | 12.3 |
| 16.0 | 0.23 | 0.25 | 0.25 | 0.82 | 0.75 | 0.74 | 0.726 | 0.530 | 85.98 | 10.9 |
| 16.5 | 0.27 | 0.29 | 0.32 | 0.77 | 0.76 | 0.75 | 0.744 | 0.511 | 85.46 | 9.9 |
| 17.0 | 0.27 | 0.27 | 0.28 | 0.73 | 0.74 | 0.70 | 0.723 | 0.499 | 86.04 | 10.1 |
| 17.5 | 0.26 | 0.26 | 0.28 | 0.69 | 0.68 | 0.69 | 0.709 | 0.485 | 85.95 | 10.1 |
| 18.0 | 0.26 | 0.26 | 0.26 | 0.61 | 0.61 | 0.62 | 0.682 | 0.450 | 82.14 | 10.0 |
| 18.5 | 0.28 | 0.28 | 0.29 | 0.54 | 0.56 | 0.56 | 0.672 | 0.411 | 77.12 | 9.3 |
| 19.0 | 0.31 | 0.31 | 0.33 | 0.50 | 0.52 | 0.51 | 0.677 | 0.378 | 72.85 | 8.4 |
| 19.5 | 0.32 | 0.31 | 0.33 | 0.45 | 0.49 | 0.48 | 0.668 | 0.354 | 69.99 | 8.1 |
| 20.0 | 0.34 | 0.32 | 0.33 | 0.41 | 0.44 | 0.44 | 0.661 | 0.325 | 65.82 | 7.7 |
| 20.5 | 0.36 | 0.33 | 0.34 | 0.36 | 0.39 | 0.38 | 0.655 | 0.287 | 59.73 | 7.1 |
| 21.0 | 0.39 | 0.35 | 0.38 | 0.32 | 0.33 | 0.34 | 0.660 | 0.251 | 53.44 | 6.3 |
| 21.5 | 0.42 | 0.39 | 0.41 | 0.28 | 0.29 | 0.31 | 0.672 | 0.219 | 47.76 | 5.5 |
| 22.0 | 0.46 | 0.42 | 0.44 | 0.25 | 0.26 | 0.29 | 0.689 | 0.193 | 42.95 | 4.6 |
| 22.5 | 0.50 | 0.45 | 0.45 | 0.24 | 0.23 | 0.26 | 0.703 | 0.172 | 39.18 | 4.0 |
| 23.0 | 0.52 | 0.48 | 0.47 | 0.23 | 0.22 | 0.23 | 0.719 | 0.157 | 36.66 | 3.5 |
| 23.5 | 0.54 | 0.51 | 0.49 | 0.22 | 0.20 | 0.21 | 0.730 | 0.145 | 34.56 | 3.1 |
| 24.0 | 0.55 | 0.52 | 0.51 | 0.22 | 0.19 | 0.19 | 0.740 | 0.136 | 33.05 | 2.8 |

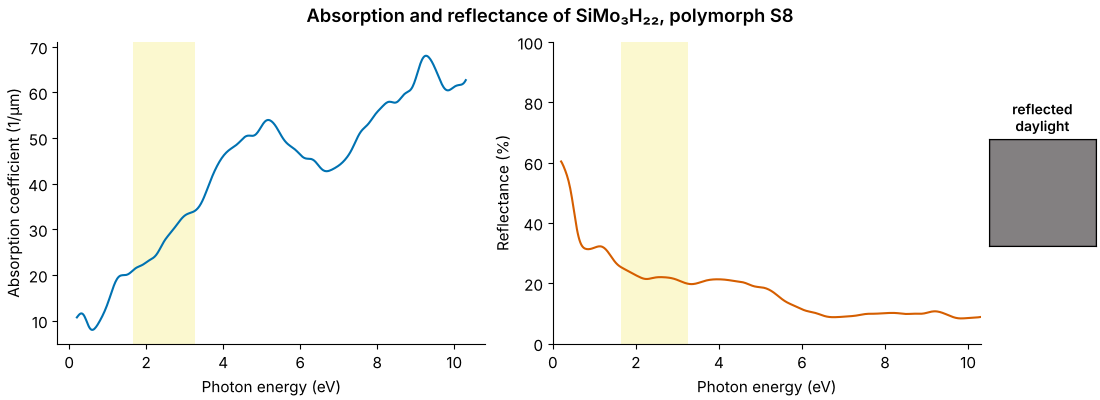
The absorption coefficient of the mean permittivity (left), and the reflectance face on as a mean over polarisations, smoothed by 0.05 eV (middle). Yellow marks the visible range. The square is the colour of reflected daylight.

Reflected daylight has the CIELAB coordinates L* 54, a* 1, b* 0, which is grey.

These are the most prominent peaks of the mean ε₂ between bands below 10 eV, after smoothing by 0.1 eV.

| Energy (eV) | ε₂ |
| --- | --- |
| 1.12 | 7.59 |

#### Energy loss and films

A fast electron loses energy in proportion to −Im(1/ε), which peaks at a plasmon, where ε₁ passes through zero. A peak at which ε₁ stays far from zero comes from transitions between bands, and the main plasmon can lie above the range shown. Local fields, which are left out, move such peaks.

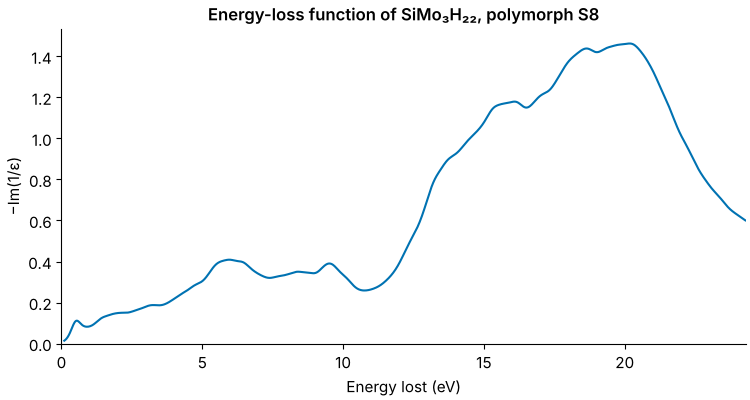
The loss function of the mean permittivity, as fast electrons would see it at small angles, smoothed by 0.1 eV.

| Peak (eV) | −Im(1/ε) | ε₁ there | ε₂ there |
| --- | --- | --- | --- |
| 5.96 | 0.41 | 0.98 | 1.94 |
| 20.18 | 1.46 | 0.33 | 0.41 |

A free-standing film of thickness d passes the share |(1 − r²) e^(iδ) / (1 − r² e^(2iδ))|² of the light, with r = (√ε − 1)/(√ε + 1) and δ = 2π √ε d/λ. The table gives it in %, for the mean permittivity.

| Wavelength (nm) | 5 nm | 20 nm | 50 nm |
| --- | --- | --- | --- |
| 193 | 76.8 | 40.2 | 11.6 |
| 248 | 70.7 | 31.5 | 7.4 |
| 355 | 72.6 | 35.2 | 13.1 |
| 405 | 74.7 | 38.0 | 15.1 |
| 486 | 76.3 | 40.2 | 17.4 |
| 589 | 79.4 | 45.1 | 21.2 |
| 656 | 80.1 | 46.3 | 21.9 |
| 1064 | 80.0 | 45.9 | 21.4 |
| 1550 | 87.3 | 60.1 | 33.5 |
| 2500 | 91.4 | 71.3 | 46.8 |

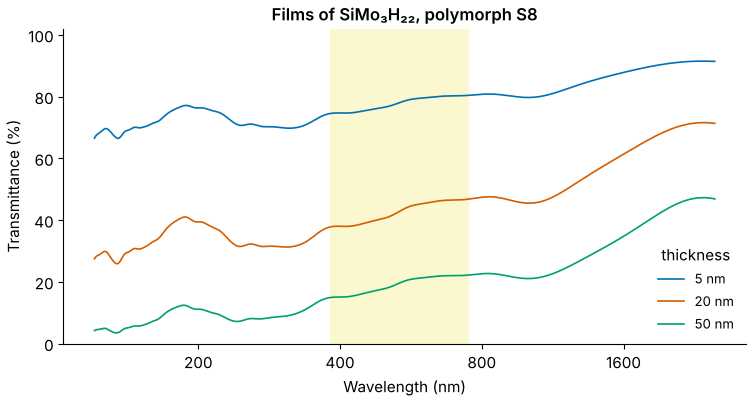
The transmittance of free-standing films of fine grains. Yellow marks the visible range.

#### Error bars

Each value was found again on each mesh alone. Its error bar is their standard deviation. The meshes are close to each other, and all have the same count along a₃, so that covers only part of the sampling's error, and not the smearing, the functional or the assumed damping.

|  | Value | 11×7×2 | 12×7×2 | 13×8×2 | ± |
| --- | --- | --- | --- | --- | --- |
| Plasma edge along x, where ε₁ first rises through zero (eV) | 0.64 | 0.63 | 0.64 | 0.66 | 0.02 |
| Plasma edge along y, where ε₁ first rises through zero (eV) | 0.54 | 0.54 | 0.54 | 0.54 | 0.00 |
| Plasma energy of the free electrons, as a root mean square (eV) | 1.30 | 1.24 | 1.29 | 1.36 | 0.06 |
| Greatest principal plasma energy (eV) | 1.69 | 1.57 | 1.72 | 1.78 | 0.11 |
| Reflectance at 193 nm (%) | 9.7 | 9.8 | 9.7 | 9.6 | 0.1 |
| Reflectance at 450 nm (%) | 21.9 | 21.9 | 21.8 | 22.1 | 0.1 |
| Reflectance at 589 nm (%) | 21.9 | 21.8 | 22.1 | 22.0 | 0.2 |
| Reflectance at 1550 nm (%) | 31.3 | 31.4 | 31.7 | 30.8 | 0.4 |

#### Limits

The filling is smeared by 0.2 eV, which lowers the plasma energy of a band not much wider than that. The error bars don't cover it.

Along an axis with only two k-points symmetry can cancel the velocity, so VASP's plasma energy along it is probably too low, and a value near zero isn't a result.

n, k, α, the loss function and the films use the plain mean of ε, which is rough wherever ε₁ has unlike signs along the axes.



Further known sources of error: the limited number of empty bands.

